# Simulated properties of Li4Fe2SnBr14, polymorph S270

The nominal charges in Li4Fe2SnBr14 are Li +1, Fe +3, Sn +4 and Br -1. A structure search gave the polymorphs and their orderings their names. “The learned potential” is the interatomic potential of that search. These logs supplement a report on the compound, whose other calculations supply the inputs that aren't derived here.

S270, an ordered state, as relaxed in r²SCAN+rVV10 with no U, in fractional coordinates:
P1; a 6.678, b 6.755, c 13.400, α 99.4, β 102.0, γ 98.1
Li 0.737 0.878 0.699
Li 0.336 0.128 0.280
Li 0.887 0.431 0.850
Li 0.192 0.566 0.133
Fe 0.543 0.741 0.376
Fe 0.263 0.251 0.620
Sn 0.035 0.998 0.990
Br 0.181 0.765 0.327
Br 0.704 0.064 0.366
Br 0.933 0.236 0.662
Br 0.354 0.931 0.614
Br 0.755 0.659 0.521
Br 0.234 0.336 0.456
Br 0.077 0.784 0.816
Br 0.237 0.333 0.954
Br 0.835 0.664 0.028
Br 0.382 0.919 0.092
Br 0.689 0.079 0.885
Br 0.508 0.503 0.746
Br 0.987 0.210 0.164
Br 0.563 0.489 0.235
Li has 6 Br at 2.62–3.00 Å; Fe has 4 Br at 2.32–2.40 Å; Sn has 6 Br at 2.61–2.63 Å.
By those neighbours, the Li polyhedra share edges with one another and form chains; no two Fe share an anion; no two Sn share an anion. All the bonds between cations and anions together form a three-dimensional network.

A calculation below may use another cell or other axes, or relax the structure again.

## The Hubbard U of Li4Fe2SnBr14, polymorph S270

Semilocal functionals spread the electrons of a partly filled d or f shell too far, because each electron partly repels itself. DFT+U adds a penalty on fractional occupations of that shell, and its strength U has to come from somewhere. Here it is calculated in two ways, in VASP 6.6.1 with r²SCAN.

The structure is polymorph S270. These are its lattice vectors in Å, and its atoms with their fractional coordinates:

```
   6.6776    0.0016   -0.0033
  -0.9592    6.6869   -0.0061
  -2.7873   -2.6038   12.8454
1 Li 0.7372 0.8781 0.6991
2 Li 0.3356 0.1280 0.2804
3 Li 0.8867 0.4305 0.8501
4 Li 0.1915 0.5657 0.1331
5 Fe 0.5431 0.7408 0.3762
6 Fe 0.2633 0.2515 0.6196
7 Br 0.1813 0.7654 0.3273
8 Br 0.7038 0.0637 0.3660
9 Br 0.9334 0.2356 0.6617
10 Br 0.3536 0.9306 0.6140
11 Br 0.7546 0.6587 0.5212
12 Br 0.2345 0.3358 0.4561
13 Br 0.0773 0.7843 0.8158
14 Br 0.2370 0.3328 0.9544
15 Br 0.8349 0.6638 0.0278
16 Br 0.3822 0.9188 0.0920
17 Br 0.6889 0.0787 0.8855
18 Br 0.5083 0.5032 0.7461
19 Br 0.9872 0.2100 0.1640
20 Br 0.5629 0.4893 0.2346
21 Sn 0.0348 0.9981 0.9903
```

### The U that matches a hybrid functional

A hybrid functional removes part of the same self-interaction error as a U does, with no parameter for each element. So one way to fix U is to ask at which value r²SCAN+U leaves the same moment on the open shell as HSE06 does. That moment measures how far the shell's electrons are shared with its neighbours. All these runs have the cell of 21 atoms, a 2×2×1 k-mesh and a cutoff of 500 eV, so that they can be compared directly. The U has Dudarev's form, in which it stands for U − J. Every run starts from the orbitals at U = 4 eV, directly or through its neighbours in U, and is restarted if it doesn't settle, sometimes from free atoms. The inputs shown are excerpts, and the cycles shown are the last start's last. HSE06 has PRECFOCK = Fast. In the tables of moments, ion 5 is Fe, ion 6 is Fe.

#### r²SCAN+U at U = 0 eV

```
DAV:   9    -0.281592608814E+03    0.14783E-03   -0.37162E-04  2745   0.189E-01    0.330E-02
DAV:  10    -0.281592598293E+03    0.10521E-04   -0.21885E-05  1395   0.469E-02
   1 F= -.28159260E+03 E0= -.28159260E+03  d E =-.111524E-55  mag=    10.0000

 magnetization (x)
# of ion       s       p       d       f       tot
    5        0.019   0.046   3.763  -0.000   3.828
    6        0.018   0.046   3.749  -0.000   3.813
```

| Spin | Highest filled level (eV) | Lowest empty level (eV) |
| --- | --- | --- |
| 1 | -0.1249 | 1.9573 |
| 2 | -0.3498 | 1.4081 |

The gap is 1.4081 − (-0.1249) = 1.5330 eV.

#### r²SCAN+U at U = 2 eV

```
DAV:   9    -0.279612494313E+03   -0.11657E-03   -0.22972E-04  2655   0.183E-01    0.504E-02
DAV:  10    -0.279612502558E+03   -0.82455E-05   -0.21319E-05  1395   0.315E-02
   1 F= -.27961250E+03 E0= -.27961250E+03  d E =-.571686E-67  mag=    10.0000

 magnetization (x)
# of ion       s       p       d       f       tot
    5        0.021   0.046   3.894  -0.000   3.961
    6        0.020   0.046   3.884  -0.000   3.949
```

| Spin | Highest filled level (eV) | Lowest empty level (eV) |
| --- | --- | --- |
| 1 | -0.2033 | 1.9791 |
| 2 | -0.3274 | 1.7481 |

The gap is 1.7481 − (-0.2033) = 1.9514 eV.

#### r²SCAN+U at U = 4 eV

```
ENCUT = 500
LASPH = True
LMAXMIX = 6
EDIFF = 2.1e-05
ISMEAR = 0
SIGMA = 0.03
ISPIN = 2
LDAU = True
LDAUTYPE = 2
LDAUL = -1 2 -1 -1
LDAUU = 0 4 0 0
LDAUJ = 0 0 0 0
METAGGA = R2SCAN
ISTART = 0
ICHARG = 2
```

```
DAV:  18    -0.277824411297E+03   -0.23423E-04   -0.99557E-05  1815   0.991E-02    0.137E-02
DAV:  19    -0.277824411432E+03   -0.13460E-06   -0.12105E-05  1125   0.596E-02
   1 F= -.27782441E+03 E0= -.27782441E+03  d E =-.128673E-66  mag=    10.0000

 magnetization (x)
# of ion       s       p       d       f       tot
    5        0.022   0.047   4.017  -0.000   4.086
    6        0.021   0.047   4.011  -0.000   4.078
```

| Spin | Highest filled level (eV) | Lowest empty level (eV) |
| --- | --- | --- |
| 1 | -0.2380 | 1.9987 |
| 2 | -0.3089 | 1.9505 |

The gap is 1.9505 − (-0.2380) = 2.1885 eV.

#### r²SCAN+U at U = 6 eV

```
DAV:   9    -0.276219437595E+03    0.53087E-04   -0.11013E-04  2220   0.142E-01    0.179E-02
DAV:  10    -0.276219422517E+03    0.15078E-04   -0.51251E-05  1455   0.838E-02
   1 F= -.27621942E+03 E0= -.27621942E+03  d E =-.126256E-48  mag=    10.0000

 magnetization (x)
# of ion       s       p       d       f       tot
    5        0.024   0.048   4.133  -0.000   4.204
    6        0.023   0.048   4.130  -0.000   4.200
```

| Spin | Highest filled level (eV) | Lowest empty level (eV) |
| --- | --- | --- |
| 1 | -0.2515 | 2.0173 |
| 2 | -0.2922 | 1.9979 |

The gap is 1.9979 − (-0.2515) = 2.2494 eV.

#### r²SCAN+U at U = 8 eV

```
DAV:   7    -0.274790226884E+03   -0.61988E-04   -0.77195E-04  2805   0.374E-01    0.807E-02
DAV:   8    -0.274790213475E+03    0.13409E-04   -0.90184E-05  2085   0.134E-01
   1 F= -.27479021E+03 E0= -.27479021E+03  d E =-.141607E-32  mag=    10.0000

 magnetization (x)
# of ion       s       p       d       f       tot
    5        0.026   0.049   4.242  -0.000   4.316
    6        0.025   0.049   4.242  -0.000   4.316
```

| Spin | Highest filled level (eV) | Lowest empty level (eV) |
| --- | --- | --- |
| 1 | -0.2516 | 2.0363 |
| 2 | -0.2749 | 2.0264 |

The gap is 2.0264 − (-0.2516) = 2.2780 eV.

#### r²SCAN+U at U = 10 eV

```
DAV:   9    -0.273529434854E+03    0.25671E-04   -0.92996E-05  1875   0.132E-01    0.252E-02
DAV:  10    -0.273529420016E+03    0.14838E-04   -0.48722E-05  1470   0.857E-02
   1 F= -.27352942E+03 E0= -.27352942E+03  d E =-.117552E-19  mag=    10.0000

 magnetization (x)
# of ion       s       p       d       f       tot
    5        0.028   0.051   4.344  -0.000   4.423
    6        0.027   0.051   4.345  -0.000   4.423
```

| Spin | Highest filled level (eV) | Lowest empty level (eV) |
| --- | --- | --- |
| 1 | -0.2515 | 2.0544 |
| 2 | -0.2654 | 2.0489 |

The gap is 2.0489 − (-0.2515) = 2.3004 eV.

#### HSE06

```
ENCUT = 500
LASPH = True
LMAXMIX = 6
EDIFF = 8.4e-05
ISMEAR = 0
SIGMA = 0.03
ISPIN = 2
GGA = PE
LHFCALC = True
HFSCREEN = 0.20787
ISTART = 1
ICHARG = 0
```

```
DAV:   6    -0.984360735484E+02   -0.13197E-03   -0.76381E-04  2376   0.449E-01    0.453E-01
DAV:   7    -0.984361299767E+02   -0.56428E-04   -0.93833E-05  1548   0.178E-01
   1 F= -.98436130E+02 E0= -.98436130E+02  d E =-.220794E-23  mag=    10.0000

 magnetization (x)
# of ion       s       p       d       f       tot
    5        0.016   0.047   3.909  -0.000   3.972
    6        0.015   0.048   3.899  -0.000   3.961
```

| Spin | Highest filled level (eV) | Lowest empty level (eV) |
| --- | --- | --- |
| 1 | -0.6898 | 2.2334 |
| 2 | -0.7459 | 2.0393 |

The gap is 2.0393 − (-0.6898) = 2.7291 eV.

#### Matching

HSE06's gap is 2.7291 eV, and the scan's gaps run from 1.5330 to 2.3004 eV. No two neighbouring runs with a gap and HSE06's spin state lie on either side of it, so the gap fixes no U.

Fe's mean moment is 3.9040 μB in HSE06, and 3.8890 and 4.0140 at U = 2 and 4 eV. So U = 2 + 2 × (3.9040 − 3.8890) / (4.0140 − 3.8890) = 2.24 eV. Atom by atom the same working gives 2.24, 2.24, and those that match have a standard deviation of 0.00 eV. The moment changes by 0.0625 μB per eV there, so its last printed digit is worth 0.02 eV. In quadrature these give ± 0.02 eV, which is numerical only.

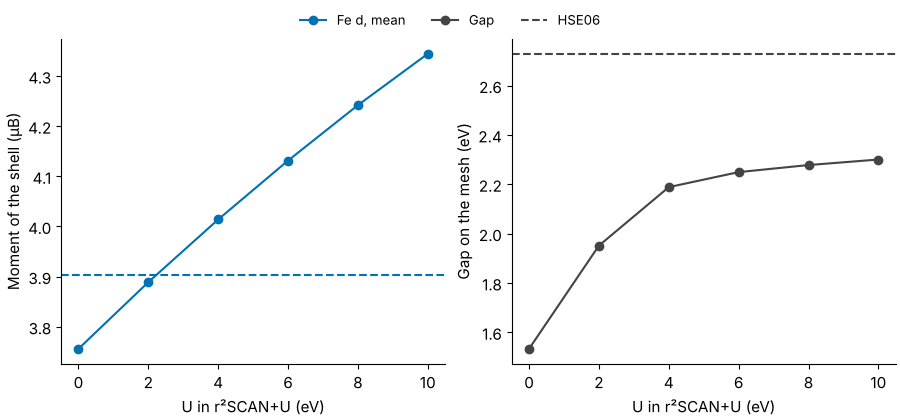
The open shell's moment (left) and the gap (right) in r²SCAN+U against U. The dashed lines are HSE06's values on the same cell and k-mesh.

### Linear response

The exact energy is straight between whole numbers of electrons, and a semilocal functional's is curved. DFT+U assumes that the same should hold for one shell. Linear response measures that curvature. The levels of one atom's shell are lowered by a small amount α, and the shell's electrons N are counted. With the density held the answer is χ₀ = dN/dα, which comes from the orbitals mixing anew, and in a metal also from their refilling. Once the density is self-consistent it is χ, which the electrons' repulsion has made smaller. Then U = 1/χ − 1/χ₀. In VASP the shift is LDAUTYPE = 3, whose LDAUU and LDAUJ lower the two spins' levels. It can't be joined with a U, so the state that answers is plain r²SCAN's. A meta-GGA's potential depends on the kinetic-energy density too, so that is held along with the density. The occupation matrices are held with them, which is why the bare count is read from the table of charges. Only the shifted atom's own answer is inverted, and not the matrix over all sites.

#### Fe (atom 5), in a cell of 21 atoms

The cell is the primitive one, which puts the shifted atom's nearest image 6.68 Å away, and the k-mesh is 3×3×2. The shifted atom is made a species of its own, so these outputs number the ions anew, with it as ion 1. Of the other Fe, ion 21 lies 5.17 Å from it.

The main lines of the ground state's input and its cycles, both from its last start if it needed several, the shell's occupation matrix for each spin, and the charges and moments:

```
ENCUT = 500
LASPH = True
LMAXMIX = 6
EDIFF = 4.2e-07
ISMEAR = 0
SIGMA = 0.03
ISPIN = 2
METAGGA = R2SCAN
LDAU = True
LDAUTYPE = 3
LDAUL = 2 -1 -1 -1 2
LDAUU = 0 0 0 0 0
LDAUJ = 0 0 0 0 0
ISTART = 0
ICHARG = 2
```

```
       N       E                     dE             d eps       ncg     rms          rms(c)
DAV:   1     0.154029988593E+04    0.15403E+04   -0.67528E+04  8133   0.355E+03
DAV:   2    -0.688185887335E+01   -0.15472E+04   -0.14598E+04  7938   0.108E+03
DAV:   3    -0.302965791371E+03   -0.29608E+03   -0.28687E+03  8097   0.324E+02
DAV:   4    -0.334187037229E+03   -0.31221E+02   -0.30717E+02  8142   0.113E+02
DAV:   5    -0.336599939589E+03   -0.24129E+01   -0.23737E+01  8007   0.328E+01
DAV:   6    -0.336849218282E+03   -0.24928E+00   -0.24576E+00  8124   0.121E+01    0.410E+01
DAV:   7    -0.281430230459E+03    0.55419E+02   -0.77869E+01  7431   0.157E+02    0.165E+01
DAV:   8    -0.282141285658E+03   -0.71106E+00   -0.11805E+01  8070   0.552E+01    0.148E+01
DAV:   9    -0.281901832183E+03    0.23945E+00   -0.10490E+00  7728   0.140E+01    0.122E+01
DAV:  10    -0.281514285371E+03    0.38755E+00   -0.25659E+00  7152   0.281E+01    0.527E+00
DAV:  11    -0.281629655010E+03   -0.11537E+00   -0.55552E-01  7521   0.141E+01    0.264E+00
DAV:  12    -0.281626963706E+03    0.26913E-02   -0.98184E-02  7737   0.549E+00    0.179E+00
DAV:  13    -0.281624090052E+03    0.28737E-02   -0.17283E-02  7701   0.324E+00    0.106E+00
DAV:  14    -0.281618117185E+03    0.59729E-02   -0.44094E-02  7269   0.431E+00    0.339E-01
DAV:  15    -0.281618767786E+03   -0.65060E-03   -0.52612E-03  7458   0.949E-01    0.131E-01
DAV:  16    -0.281618798980E+03   -0.31195E-04   -0.56987E-04  7917   0.402E-01    0.846E-02
DAV:  17    -0.281618828808E+03   -0.29828E-04   -0.18846E-04  7584   0.188E-01    0.488E-02
DAV:  18    -0.281618843961E+03   -0.15153E-04   -0.11031E-04  7422   0.211E-01    0.367E-02
DAV:  19    -0.281618849171E+03   -0.52097E-05   -0.27480E-05  7908   0.818E-02    0.192E-02
DAV:  20    -0.281618852493E+03   -0.33217E-05   -0.30101E-06  4947   0.362E-02    0.107E-02
DAV:  21    -0.281618851545E+03    0.94772E-06   -0.62330E-06  6387   0.304E-02    0.401E-03
DAV:  22    -0.281618851820E+03   -0.27545E-06   -0.25761E-06  4578   0.972E-03
   1 F= -.28161885E+03 E0= -.28161885E+03  d E =-.340018E-20  mag=    10.0000
```

```
spin component  1
  0.9287 -0.0003 -0.0008 -0.0002 -0.0012
 -0.0003  0.9303  0.0006 -0.0016 -0.0011
 -0.0008  0.0006  0.9290 -0.0003 -0.0003
 -0.0002 -0.0016 -0.0003  0.9289  0.0022
 -0.0012 -0.0011 -0.0003  0.0022  0.9316
spin component  2
  0.1450 -0.0138 -0.0433 -0.0083 -0.0418
 -0.0138  0.1957  0.0018 -0.0502 -0.0058
 -0.0433  0.0018  0.1763  0.0034  0.0003
 -0.0083 -0.0502  0.0034  0.1513  0.0431
 -0.0418 -0.0058  0.0003  0.0431  0.2088
```

```
 total charge
# of ion       s       p       d       f       tot
    1        2.159   6.375   5.503   0.009  14.047
   21        2.160   6.383   5.509   0.009  14.061

 magnetization (x)
# of ion       s       p       d       f       tot
    1        0.019   0.046   3.763  -0.000   3.828
   21        0.018   0.046   3.749  -0.000   3.813
```

The two traces add to 4.6485 + 0.8771 = 5.5256 d electrons. The table of charges is a slightly different projection, and has 5.503. A run with the density held has this input, and a self-consistent one ICHARG = 1 in place of 11:

```
ENCUT = 500
LASPH = True
LMAXMIX = 6
EDIFF = 4.2e-07
ISMEAR = 0
SIGMA = 0.03
ISPIN = 2
METAGGA = R2SCAN
LDAU = True
LDAUTYPE = 3
LDAUL = 2 -1 -1 -1 2
LDAUU = 0.4 0.0 0.0 0.0 0.0
LDAUJ = 0.4 0.0 0.0 0.0 0.0
ISTART = 1
ICHARG = 11
```

With the density held, and LDAUU = 0 and LDAUJ = 0, which should give back the ground state:

```
DAV:   5    -0.281618851601E+03   -0.59226E-08   -0.60433E-08  2814   0.459E-03
DAV:   6    -0.281618851606E+03   -0.51186E-08   -0.50179E-08  2796   0.401E-03
   1 F= -.28161885E+03 E0= -.28161885E+03  d E =-.575342E-24  mag=    10.0000

 total charge
# of ion       s       p       d       f       tot
    1        2.159   6.375   5.503   0.009  14.047
   21        2.160   6.383   5.509   0.009  14.061

 magnetization (x)
# of ion       s       p       d       f       tot
    1        0.019   0.046   3.763  -0.000   3.828
   21        0.018   0.046   3.749  -0.000   3.813
```

With the density held, and LDAUU = 0.4 and LDAUJ = 0.4:

```
DAV:   5    -0.283858920264E+03   -0.12997E-06   -0.12993E-06  3435   0.158E-02
DAV:   6    -0.283858920314E+03   -0.49742E-07   -0.49894E-07  2931   0.119E-02
   1 F= -.28385892E+03 E0= -.28385892E+03  d E =-.139035E-12  mag=    10.0000

 total charge
# of ion       s       p       d       f       tot
    1        2.159   6.373   5.656   0.009  14.197
   21        2.160   6.383   5.509   0.009  14.060

 magnetization (x)
# of ion       s       p       d       f       tot
    1        0.019   0.048   3.633  -0.000   3.700
   21        0.018   0.046   3.750  -0.000   3.814
```

With the density held, and LDAUU = -0.4 and LDAUJ = -0.4:

```
DAV:   5    -0.279435316047E+03   -0.11978E-06   -0.11967E-06  3390   0.162E-02
DAV:   6    -0.279435316102E+03   -0.54799E-07   -0.54682E-07  3003   0.128E-02
   1 F= -.27943532E+03 E0= -.27943532E+03  d E =-.437754E-17  mag=    10.0000

 total charge
# of ion       s       p       d       f       tot
    1        2.160   6.378   5.373   0.009  13.920
   21        2.160   6.383   5.510   0.009  14.062

 magnetization (x)
# of ion       s       p       d       f       tot
    1        0.019   0.045   3.868  -0.000   3.932
   21        0.018   0.046   3.748  -0.000   3.812
```

Self-consistent, with LDAUU = 0.4 and LDAUJ = 0.4:

```
DAV:   9    -0.283836131763E+03    0.89597E-06   -0.25530E-06  4902   0.187E-02    0.514E-03
DAV:  10    -0.283836132068E+03   -0.30452E-06   -0.30775E-06  4857   0.151E-02
   1 F= -.28383613E+03 E0= -.28383613E+03  d E =-.319558E-20  mag=    10.0000

spin component  1
  0.9289 -0.0003 -0.0008 -0.0003 -0.0013
 -0.0003  0.9304  0.0006 -0.0016 -0.0011
 -0.0008  0.0006  0.9291 -0.0003 -0.0002
 -0.0003 -0.0016 -0.0003  0.9291  0.0022
 -0.0013 -0.0011 -0.0002  0.0022  0.9317
spin component  2
  0.1506 -0.0147 -0.0449 -0.0083 -0.0432
 -0.0147  0.2035  0.0017 -0.0517 -0.0056
 -0.0449  0.0017  0.1836  0.0034 -0.0002
 -0.0083 -0.0517  0.0034  0.1572  0.0440
 -0.0432 -0.0056 -0.0002  0.0440  0.2170
```

The traces are 4.6492 + 0.9119 = 5.5611.

Self-consistent, with LDAUU = -0.4 and LDAUJ = -0.4:

```
DAV:  10    -0.279415650886E+03    0.57880E-06   -0.22142E-06  4605   0.140E-02    0.173E-03
DAV:  11    -0.279415650850E+03    0.35279E-07   -0.40977E-07  3312   0.132E-02
   1 F= -.27941565E+03 E0= -.27941565E+03  d E =-.120856E-11  mag=    10.0000

spin component  1
  0.9286 -0.0003 -0.0008 -0.0002 -0.0012
 -0.0003  0.9302  0.0006 -0.0015 -0.0011
 -0.0008  0.0006  0.9289 -0.0002 -0.0003
 -0.0002 -0.0015 -0.0002  0.9287  0.0022
 -0.0012 -0.0011 -0.0003  0.0022  0.9314
spin component  2
  0.1395 -0.0128 -0.0416 -0.0083 -0.0405
 -0.0128  0.1881  0.0020 -0.0487 -0.0060
 -0.0416  0.0020  0.1690  0.0034  0.0008
 -0.0083 -0.0487  0.0034  0.1456  0.0420
 -0.0405 -0.0060  0.0008  0.0420  0.2007
```

The traces are 4.6478 + 0.8429 = 5.4907.

With the density held, and LDAUU = 0.2 and LDAUJ = 0.2:

```
DAV:   5    -0.282731215206E+03   -0.40916E-07   -0.40991E-07  2985   0.104E-02
DAV:   6    -0.282731215226E+03   -0.20758E-07   -0.20641E-07  2814   0.811E-03
   1 F= -.28273122E+03 E0= -.28273122E+03  d E =-.556989E-11  mag=    10.0000

 total charge
# of ion       s       p       d       f       tot
    1        2.159   6.374   5.576   0.009  14.119
   21        2.160   6.383   5.509   0.009  14.061

 magnetization (x)
# of ion       s       p       d       f       tot
    1        0.019   0.047   3.702  -0.000   3.767
   21        0.018   0.046   3.749  -0.000   3.813
```

With the density held, and LDAUU = -0.2 and LDAUJ = -0.2:

```
DAV:   5    -0.280520590902E+03   -0.44278E-07   -0.44189E-07  3039   0.108E-02
DAV:   6    -0.280520590925E+03   -0.22814E-07   -0.22853E-07  2832   0.859E-03
   1 F= -.28052059E+03 E0= -.28052059E+03  d E =-.125280E-20  mag=    10.0000

 total charge
# of ion       s       p       d       f       tot
    1        2.160   6.377   5.435   0.009  13.981
   21        2.160   6.383   5.510   0.009  14.061

 magnetization (x)
# of ion       s       p       d       f       tot
    1        0.019   0.045   3.818  -0.000   3.883
   21        0.018   0.046   3.749  -0.000   3.813
```

Self-consistent, with LDAUU = 0.2 and LDAUJ = 0.2:

```
DAV:  10    -0.282725723879E+03   -0.53124E-06   -0.37028E-07  3282   0.928E-03    0.812E-04
DAV:  11    -0.282725723915E+03   -0.35827E-07   -0.26534E-07  3165   0.115E-02
   1 F= -.28272572E+03 E0= -.28272572E+03  d E =-.810323E-19  mag=    10.0000

spin component  1
  0.9288 -0.0003 -0.0008 -0.0002 -0.0013
 -0.0003  0.9303  0.0006 -0.0016 -0.0011
 -0.0008  0.0006  0.9291 -0.0003 -0.0002
 -0.0002 -0.0016 -0.0003  0.9290  0.0022
 -0.0013 -0.0011 -0.0002  0.0022  0.9316
spin component  2
  0.1478 -0.0143 -0.0441 -0.0083 -0.0425
 -0.0143  0.1996  0.0017 -0.0510 -0.0057
 -0.0441  0.0017  0.1799  0.0034  0.0001
 -0.0083 -0.0510  0.0034  0.1543  0.0436
 -0.0425 -0.0057  0.0001  0.0436  0.2129
```

The traces are 4.6488 + 0.8945 = 5.5433.

Self-consistent, with LDAUU = -0.2 and LDAUJ = -0.2:

```
DAV:   9    -0.280515500623E+03    0.76794E-07   -0.22327E-07  3237   0.868E-03    0.192E-03
DAV:  10    -0.280515500307E+03    0.31562E-06   -0.23148E-07  3273   0.797E-03
   1 F= -.28051550E+03 E0= -.28051550E+03  d E =-.307520E-15  mag=    10.0000

spin component  1
  0.9287 -0.0003 -0.0008 -0.0002 -0.0012
 -0.0003  0.9302  0.0006 -0.0015 -0.0011
 -0.0008  0.0006  0.9290 -0.0002 -0.0003
 -0.0002 -0.0015 -0.0002  0.9288  0.0022
 -0.0012 -0.0011 -0.0003  0.0022  0.9315
spin component  2
  0.1422 -0.0133 -0.0425 -0.0083 -0.0412
 -0.0133  0.1919  0.0019 -0.0495 -0.0059
 -0.0425  0.0019  0.1726  0.0034  0.0006
 -0.0083 -0.0495  0.0034  0.1485  0.0426
 -0.0412 -0.0059  0.0006  0.0426  0.2047
```

The traces are 4.6482 + 0.8599 = 5.5081.

With the density held, and LDAUU = 0.4 and LDAUJ = -0.4:

```
DAV:   5    -0.283154000958E+03   -0.14269E-06   -0.14271E-06  3453   0.163E-02
DAV:   6    -0.283154001012E+03   -0.54362E-07   -0.54051E-07  2994   0.124E-02
   1 F= -.28315400E+03 E0= -.28315400E+03  d E =-.919844E-13  mag=    10.0000

 total charge
# of ion       s       p       d       f       tot
    1        2.159   6.377   5.397   0.009  13.943
   21        2.160   6.383   5.510   0.009  14.062

 magnetization (x)
# of ion       s       p       d       f       tot
    1        0.019   0.044   3.892  -0.000   3.954
   21        0.018   0.046   3.748  -0.000   3.812
```

With the density held, and LDAUU = -0.4 and LDAUJ = 0.4:

```
DAV:   5    -0.280140235353E+03   -0.10689E-06   -0.10689E-06  3372   0.157E-02
DAV:   6    -0.280140235403E+03   -0.50430E-07   -0.50526E-07  2940   0.123E-02
   1 F= -.28014024E+03 E0= -.28014024E+03  d E =-.719835E-17  mag=    10.0000

 total charge
# of ion       s       p       d       f       tot
    1        2.159   6.374   5.632   0.009  14.174
   21        2.160   6.383   5.509   0.009  14.060

 magnetization (x)
# of ion       s       p       d       f       tot
    1        0.020   0.048   3.610  -0.000   3.677
   21        0.018   0.046   3.750  -0.000   3.814
```

Self-consistent, with LDAUU = 0.4 and LDAUJ = -0.4:

```
DAV:  10    -0.283142945084E+03    0.44595E-06   -0.40115E-07  3390   0.144E-02    0.135E-03
DAV:  11    -0.283142944871E+03    0.21302E-06   -0.15108E-06  4029   0.103E-02
   1 F= -.28314294E+03 E0= -.28314294E+03  d E =-.163017E-18  mag=    10.0000

spin component  1
  0.9330 -0.0003 -0.0010 -0.0003 -0.0014
 -0.0003  0.9346  0.0006 -0.0018 -0.0011
 -0.0010  0.0006  0.9334 -0.0002 -0.0002
 -0.0003 -0.0018 -0.0002  0.9332  0.0023
 -0.0014 -0.0011 -0.0002  0.0023  0.9359
spin component  2
  0.1361 -0.0123 -0.0407 -0.0083 -0.0397
 -0.0123  0.1833  0.0020 -0.0478 -0.0061
 -0.0407  0.0020  0.1647  0.0034  0.0011
 -0.0083 -0.0478  0.0034  0.1420  0.0413
 -0.0397 -0.0061  0.0011  0.0413  0.1958
```

The traces are 4.6701 + 0.8219 = 5.4920.

Self-consistent, with LDAUU = -0.4 and LDAUJ = 0.4:

```
DAV:  12    -0.280126698908E+03   -0.73229E-06   -0.10731E-06  3660   0.107E-02    0.158E-03
DAV:  13    -0.280126698778E+03    0.12977E-06   -0.36953E-07  3264   0.925E-03
   1 F= -.28012670E+03 E0= -.28012670E+03  d E =-.988440E-70  mag=    10.0000

spin component  1
  0.9239 -0.0003 -0.0006 -0.0001 -0.0010
 -0.0003  0.9254  0.0007 -0.0012 -0.0011
 -0.0006  0.0007  0.9241 -0.0003 -0.0003
 -0.0001 -0.0012 -0.0003  0.9240  0.0021
 -0.0010 -0.0011 -0.0003  0.0021  0.9267
spin component  2
  0.1544 -0.0154 -0.0459 -0.0083 -0.0440
 -0.0154  0.2090  0.0015 -0.0526 -0.0054
 -0.0459  0.0015  0.1886  0.0035 -0.0006
 -0.0083 -0.0526  0.0035  0.1612  0.0447
 -0.0440 -0.0054 -0.0006  0.0447  0.2226
```

The traces are 4.6241 + 0.9358 = 5.5599.

For shifts of ±0.4 eV, χ₀ = (5.656 − 5.373) / 0.8 = 0.35375 and χ = (5.5611 − 5.4907) / 0.8 = 0.08800 electrons per eV. So U = 1/χ − 1/χ₀ = 11.36 − 2.83 = 8.54 eV, which the rounding of the printed numbers leaves uncertain by 0.02.

The energy falls by Nα + χα²/2, so the last cycles' energies give the same quantities by another road: χ₀ = (2 × (-281.6188516) − (-283.8589203) − (-279.4353161)) / 0.4² = 0.35333, and χ = (2 × (-281.6188518) − (-283.8361321) − (-279.4156509)) / 0.4² = 0.08800. From these U = 8.53 eV.

For shifts of ±0.2 eV, χ₀ = (5.576 − 5.435) / 0.4 = 0.35250 and χ = (5.5433 − 5.5081) / 0.4 = 0.08800 electrons per eV. So U = 1/χ − 1/χ₀ = 11.36 − 2.84 = 8.53 eV, which the rounding of the printed numbers leaves uncertain by 0.04.

The energy falls by Nα + χα²/2, so the last cycles' energies give the same quantities by another road: χ₀ = (2 × (-281.6188516) − (-282.7312152) − (-280.5205909)) / 0.2² = 0.35257, and χ = (2 × (-281.6188518) − (-282.7257239) − (-280.5155003)) / 0.2² = 0.08801. From these U = 8.53 eV.

For Hund's J the two spins are counted apart. With the density held they are half the sum and half the difference of the charge and the moment.

| Run | Lowering of ↑ (eV) | Of ↓ (eV) | ↑ electrons | ↓ electrons |
| --- | --- | --- | --- | --- |
| bare | 0.4 | 0.4 | 4.6445 | 1.0115 |
| bare | -0.4 | -0.4 | 4.6205 | 0.7525 |
| bare | 0.4 | -0.4 | 4.6445 | 0.7525 |
| bare | -0.4 | 0.4 | 4.6210 | 1.0110 |
| screened | 0.4 | 0.4 | 4.6492 | 0.9119 |
| screened | -0.4 | -0.4 | 4.6478 | 0.8429 |
| screened | 0.4 | -0.4 | 4.6701 | 0.8219 |
| screened | -0.4 | 0.4 | 4.6241 | 0.9358 |

Half the sum of the two kinds of shift's slopes is the answer to ↑ alone, and half their difference that to ↓ alone. With a row for each spin that answers and a column for each that is shifted, χ₀ = [[0.0297, 0.0003], [0.0003, 0.3234]] and χ = [[0.0296, -0.0279], [-0.0281, 0.1143]]. Then f = χ⁻¹ − χ₀⁻¹ = [[10.21, 10.74], [10.81, 8.28]] eV, and J = (f↑↓ + f↓↑ − f↑↑ − f↓↓) / 4 = 0.76 eV. With no numerical error f↑↓ and f↓↑ would be equal. That formula weighs the two spins equally. Under opposite shifts they really change by a = 0.0575 and b = -0.1424 per eV, and with those weights J = −((f↑↑ − f↓↑)a + (f↑↓ − f↓↓)b) / (2(a − b)) = 0.96 eV. The latter is the one quoted, and moving the printed numbers at random by their rounding moves it by 0.043 eV.

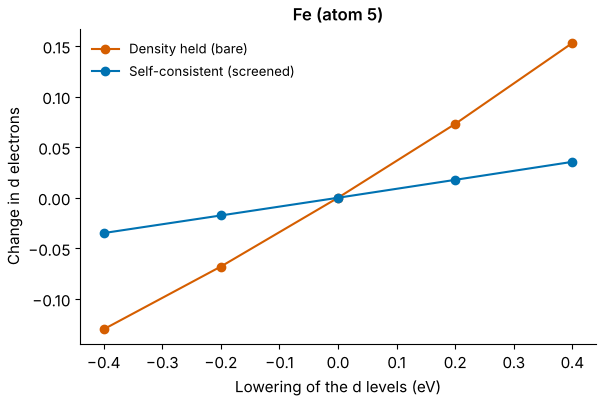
The electrons that one atom's shell gains as its levels are lowered, in the cell of 21 atoms. U is the inverse slope of the screened line less that of the bare one.

#### Results of the linear response

Fe (atom 5) has U = 8.54 eV in the cell of 21 atoms, from the counts. Its errors are 0.02 eV from the printed digits, 0.00 eV from the difference between counts and energies, 0.01 eV from halving the shift (by the energies), or 0.02 eV in quadrature. Its J is 0.96 ± 0.20 eV, with 0.04 from the printed digits, 0.20 from the weighting of the spins.

### The U that is adopted

All of this crystal's polymorphs share one U for each element, so that their results can be compared. It was fixed on polymorph S90, and is rounded to 0.1 eV. Fe takes the U that matches HSE06's moment, since a d shell's sharing of electrons with its neighbours sets bond lengths and magnetic couplings.

| Element | U (eV) | Fixed by |
| --- | --- | --- |
| Fe | 2.2 | HSE06's moment |

That U was fixed without the runs above, on state S90 of polymorph S90, which gave this scan.

| Functional | Fe d, mean (μB) | Gap (eV) |
| --- | --- | --- |
| r²SCAN+U, U = 0 eV | 3.750 | 1.573 |
| r²SCAN+U, U = 2 eV | 3.885 | 2.005 |
| r²SCAN+U, U = 4 eV | 4.011 | 2.162 |
| r²SCAN+U, U = 6 eV | 4.131 | 2.213 |
| r²SCAN+U, U = 8 eV | 4.242 | 2.237 |
| r²SCAN+U, U = 10 eV | 4.346 | 2.253 |
| HSE06 | 3.899 | 2.782 |

#### Matching, in state S90

HSE06's gap is 2.7817 eV, and the scan's gaps run from 1.5728 to 2.2526 eV. No two neighbouring runs with a gap and HSE06's spin state lie on either side of it, so the gap fixes no U.

Fe's mean moment is 3.8990 μB in HSE06, and 3.8850 and 4.0110 at U = 2 and 4 eV. So U = 2 + 2 × (3.8990 − 3.8850) / (4.0110 − 3.8850) = 2.22 eV. Atom by atom the same working gives 2.22, 2.22, and those that match have a standard deviation of 0.00 eV. The moment changes by 0.0630 μB per eV there, so its last printed digit is worth 0.02 eV. In quadrature these give ± 0.02 eV, which is numerical only.

### Wall times of this state's scan and responses

```
VASP, r²SCAN+U at U = 4 eV, begun from free atoms: 21 atoms, 2×2×1 k-mesh, 69 s with any restarts, on 60 CPU cores (Intel(R) Xeon(R) Processor)
VASP, r²SCAN+U at U = 2 eV, begun from another U's orbitals: 21 atoms, 2×2×1 k-mesh, 44 s with any restarts, on 60 CPU cores (Intel(R) Xeon(R) Processor)
VASP, r²SCAN+U at U = 0 eV, begun from another U's orbitals: 21 atoms, 2×2×1 k-mesh, 45 s with any restarts, on 60 CPU cores (Intel(R) Xeon(R) Processor)
VASP, r²SCAN+U at U = 6 eV, begun from another U's orbitals: 21 atoms, 2×2×1 k-mesh, 42 s with any restarts, on 60 CPU cores (Intel(R) Xeon(R) Processor)
VASP, r²SCAN+U at U = 8 eV, begun from another U's orbitals: 21 atoms, 2×2×1 k-mesh, 40 s with any restarts, on 60 CPU cores (Intel(R) Xeon(R) Processor)
VASP, r²SCAN+U at U = 10 eV, begun from another U's orbitals: 21 atoms, 2×2×1 k-mesh, 47 s with any restarts, on 60 CPU cores (Intel(R) Xeon(R) Processor)
VASP, HSE06, begun from r²SCAN+U's orbitals: 21 atoms, 2×2×1 k-mesh, 161 s with any restarts, on 48 CPU cores (Intel(R) Xeon(R) Processor)
VASP, r²SCAN's ground state, from free atoms: 21 atoms, 3×3×2 k-mesh, 148 s with any restarts, on 60 CPU cores (Intel(R) Xeon(R) Processor)
VASP, r²SCAN, with the density held, after a shift of 0 eV on atom 5: 21 atoms, 3×3×2 k-mesh, 26 s with any restarts, on 60 CPU cores (Intel(R) Xeon(R) Processor)
VASP, r²SCAN, with the density held, after a shift of 0.4 eV on atom 5: 21 atoms, 3×3×2 k-mesh, 35 s with any restarts, on 60 CPU cores (Intel(R) Xeon(R) Processor)
VASP, r²SCAN, with the density held, after a shift of -0.4 eV on atom 5: 21 atoms, 3×3×2 k-mesh, 34 s with any restarts, on 60 CPU cores (Intel(R) Xeon(R) Processor)
VASP, r²SCAN, self-consistent, after a shift of 0.4 eV on atom 5: 21 atoms, 3×3×2 k-mesh, 73 s with any restarts, on 60 CPU cores (Intel(R) Xeon(R) Processor)
VASP, r²SCAN, self-consistent, after a shift of -0.4 eV on atom 5: 21 atoms, 3×3×2 k-mesh, 74 s with any restarts, on 60 CPU cores (Intel(R) Xeon(R) Processor)
VASP, r²SCAN, with the density held, after a shift of 0.2 eV on atom 5: 21 atoms, 3×3×2 k-mesh, 28 s with any restarts, on 60 CPU cores (Intel(R) Xeon(R) Processor)
VASP, r²SCAN, with the density held, after a shift of -0.2 eV on atom 5: 21 atoms, 3×3×2 k-mesh, 32 s with any restarts, on 60 CPU cores (Intel(R) Xeon(R) Processor)
VASP, r²SCAN, self-consistent, after a shift of 0.2 eV on atom 5: 21 atoms, 3×3×2 k-mesh, 78 s with any restarts, on 60 CPU cores (Intel(R) Xeon(R) Processor)
VASP, r²SCAN, self-consistent, after a shift of -0.2 eV on atom 5: 21 atoms, 3×3×2 k-mesh, 63 s with any restarts, on 60 CPU cores (Intel(R) Xeon(R) Processor)
VASP, r²SCAN, with the density held, after opposite shifts of 0.4 eV on atom 5: 21 atoms, 3×3×2 k-mesh, 34 s with any restarts, on 60 CPU cores (Intel(R) Xeon(R) Processor)
VASP, r²SCAN, with the density held, after opposite shifts of -0.4 eV on atom 5: 21 atoms, 3×3×2 k-mesh, 33 s with any restarts, on 60 CPU cores (Intel(R) Xeon(R) Processor)
VASP, r²SCAN, self-consistent, after opposite shifts of 0.4 eV on atom 5: 21 atoms, 3×3×2 k-mesh, 72 s with any restarts, on 60 CPU cores (Intel(R) Xeon(R) Processor)
VASP, r²SCAN, self-consistent, after opposite shifts of -0.4 eV on atom 5: 21 atoms, 3×3×2 k-mesh, 78 s with any restarts, on 60 CPU cores (Intel(R) Xeon(R) Processor)
```

### Limits

The open shells' moments start parallel. That need not be the lowest spin order, so gaps in another order or on another k-mesh will differ. There is no spin–orbit coupling, and the atoms are held where r²SCAN+rVV10 put them. The runs leave out rVV10. A U belongs to the projectors on which it acts, here those of VASP's Fe_sv_GW, and doesn't carry over to another code or another PAW file. Only the atoms named were shifted. Any other kind of site may answer differently, which the errors leave out. A matched U is a fit to HSE06, and the linear response's is a curvature of r²SCAN's energy, so the two need not agree, and neither's error covers their difference. The response is from one cell only, whose size is untested, for Fe (atom 5). The adopted U was fixed earlier, on state S90 of polymorph S90, and can differ from this state's.

## Charges and bonding of Li4Fe2SnBr14 in polymorph S270

It is one ordered structure, in space group P1.

Bader's analysis divides space at the surfaces across which the electron density has no gradient, so that each nucleus has a basin. The basins were found in the density of all electrons, rebuilt from the projector-augmented waves, with the weights of Yu and Trinkle in critic2. The smooth valence density was then added up in them, since a grid can't resolve the cusps at the nuclei.

The cell has 21 atoms, and these vectors in Å, which fix the axes x, y and z and all fractional coordinates: a₁ = (6.6776, 0.0016, -0.0033); a₂ = (-0.9592, 6.6869, -0.0061); a₃ = (-2.7873, -2.6038, 12.8454). The density is that of r²SCAN+rVV10 in VASP at 600 eV, on a 4×4×2 mesh of k-points, and is tabulated on a grid of 120×120×240 points. A Hubbard U − J of 2.2 eV on the d shell of Fe is added, as calculated in VASP for this composition, chosen within the range tried to match HSE06's moment, and the structure is kept as it was relaxed, without a U and with the relaxation's own spins. The spins are parallel, as in the relaxation, which need not be the lowest order.

```
       N       E                     dE             d eps       ncg     rms          rms(c)
DAV:   1     0.143022769569E+04    0.14302E+04   -0.76412E+04 16290   0.385E+03
DAV:   2    -0.966786984266E+02   -0.15269E+04   -0.14450E+04 15750   0.102E+03
DAV:   3    -0.318237483624E+03   -0.22156E+03   -0.21914E+03 16800   0.234E+02
DAV:   4    -0.326577138223E+03   -0.83397E+01   -0.82984E+01 13350   0.378E+01
DAV:   5    -0.327148261555E+03   -0.57112E+00   -0.56808E+00 15900   0.172E+01
DAV:   6    -0.327165186424E+03   -0.16925E-01   -0.16859E-01 11085   0.174E+00    0.408E+01
DAV:   7    -0.274726685033E+03    0.52439E+02   -0.92651E+01 15180   0.175E+02    0.156E+01
DAV:   8    -0.275399822536E+03   -0.67314E+00   -0.95813E+00 16395   0.383E+01    0.152E+01
DAV:   9    -0.275212825253E+03    0.18700E+00   -0.63346E-01 14895   0.917E+00    0.132E+01
DAV:  10    -0.274877105175E+03    0.33572E+00   -0.28271E+00 14880   0.293E+01    0.472E+00
DAV:  11    -0.274959847426E+03   -0.82742E-01   -0.35369E-01 13530   0.679E+00    0.243E+00
DAV:  12    -0.274958695104E+03    0.11523E-02   -0.52577E-02 16500   0.517E+00    0.123E+00
DAV:  13    -0.274951331555E+03    0.73635E-02   -0.24837E-02 14295   0.341E+00    0.689E-01
DAV:  14    -0.274951442910E+03   -0.11136E-03   -0.76819E-03 15705   0.137E+00    0.333E-01
DAV:  15    -0.274951279754E+03    0.16316E-03   -0.20537E-03 14400   0.985E-01    0.197E-01
DAV:  16    -0.274951414991E+03   -0.13524E-03   -0.58831E-04 15510   0.399E-01    0.712E-02
DAV:  17    -0.274951434495E+03   -0.19503E-04   -0.75685E-05 12840   0.123E-01    0.450E-02
DAV:  18    -0.274951442569E+03   -0.80739E-05   -0.58914E-05 11940   0.852E-02    0.215E-02
DAV:  19    -0.274951444229E+03   -0.16600E-05   -0.16799E-05  7365   0.683E-02
   1 F= -.27495144E+03 E0= -.27495144E+03  d E =-.263577E-51  mag=    10.0000
```

This is critic2's table, with the atoms in order of atomic number. Volumes are in bohr³, each of 0.14818 Å³. The last column has the valence electrons in each basin, and the columns cp, ncp and mult, which label the sites, aren't used. Nor are Pop and Lap, the sums of the whole density and its Laplacian, which the cusps spoil.

```
* Integrated atomic properties
# Integrable properties 1 to 4
# Id   cp   ncp   Name  Z   mult     Volume            Pop             Lap          electrons
  1    1    1      Li   3   --   2.68199106E+01  2.08904518E+00  5.24216218E-04  2.08939006E+00
  2    2    2      Li   3   --   2.70878893E+01  2.08913835E+00  5.67988927E-03  2.08926245E+00
  3    3    3      Li   3   --   2.63494294E+01  2.09089247E+00  8.77622192E-03  2.09110843E+00
  4    4    4      Li   3   --   2.63211813E+01  2.09273536E+00  1.15073620E-02  2.09121228E+00
  5    5    5      Fe   26  --   7.98912586E+01  2.51762749E+01  1.22085201E-01  1.45663758E+01
  6    6    6      Fe   26  --   8.29665970E+01  2.39551894E+01 -4.32811030E-01  1.45631409E+01
  7    7    7      Br   35  --   2.52568531E+02  3.49325158E+01 -9.30239190E-01  7.62975266E+00
  8    8    8      Br   35  --   2.52711049E+02  3.43430902E+01 -3.85485578E-01  7.54263106E+00
  9    9    9      Br   35  --   2.52160326E+02  3.58573740E+01  9.13679838E-01  7.62854320E+00
  10   10   10     Br   35  --   2.50587881E+02  3.41652276E+01 -4.53948830E-01  7.56092527E+00
  11   11   11     Br   35  --   2.58693984E+02  3.50127390E+01  4.29243616E-01  7.56960424E+00
  12   12   12     Br   35  --   2.53014142E+02  3.46618057E+01  2.42865322E-01  7.55365039E+00
  13   13   13     Br   35  --   2.44692968E+02  3.54596444E+01 -4.61049135E-02  7.60849932E+00
  14   14   14     Br   35  --   2.46414717E+02  3.51938947E+01 -2.29098567E-01  7.60641426E+00
  15   15   15     Br   35  --   2.51601180E+02  3.45196420E+01  4.12691951E-01  7.60260764E+00
  16   16   16     Br   35  --   2.43876399E+02  3.66918933E+01  5.11088603E-01  7.58903930E+00
  17   17   17     Br   35  --   2.45064861E+02  3.41732502E+01 -1.71838418E-01  7.59517286E+00
  18   18   18     Br   35  --   2.49898731E+02  3.57074902E+01 -1.50455621E-01  7.60042787E+00
  19   19   19     Br   35  --   2.47362405E+02  3.45484806E+01 -5.10956801E-02  7.60309797E+00
  20   20   20     Br   35  --   2.53036268E+02  3.42664635E+01  1.64290062E-01  7.60177948E+00
  21   21   21     Sn   50  --   9.84804263E+01  4.69363232E+01  2.86455451E-02  1.22173653E+01
------------------------------------------------------------------------------------------------
  Sum                            3.86960013E+03  5.93963110E+02 -5.03744269E-12  1.56000001E+02
```

critic2 took 8.3 s, reading the grids included, with 16 threads (Intel(R) Xeon(R) Processor).

The basins hold 156.000 of the cell's 156 valence electrons, and fill 573.42 of its 573.42 Å³. An atom's charge is the valence count that the calculation gives it, less the electrons N in its basin. Its radius is that of a sphere of the basin's volume.

The moments are sums of VASP's spin density in soft-edged spheres round the atoms, as large as can be without overlapping (radii Fe 1.05 Å, Br 1.05 Å). They miss the spin between the spheres, so they can lie below VASP's projected moments.

| Site | Atoms | Fractional position | Valence | N | Charge (e) | Volume (Å³) | Radius (Å) | Moment in a sphere (μB) |
| --- | --- | --- | --- | --- | --- | --- | --- | --- |
| Li1 | 1 | 0.737 0.878 0.699 | 3 | 2.089 | +0.911 | 3.97 | 0.98 | +0.01 |
| Li2 | 1 | 0.336 0.128 0.280 | 3 | 2.089 | +0.911 | 4.01 | 0.99 | 0.00 |
| Li3 | 1 | 0.887 0.431 0.850 | 3 | 2.091 | +0.909 | 3.90 | 0.98 | 0.00 |
| Li4 | 1 | 0.192 0.566 0.133 | 3 | 2.091 | +0.909 | 3.90 | 0.98 | 0.00 |
| Fe1 | 1 | 0.543 0.741 0.376 | 16 | 14.566 | +1.434 | 11.84 | 1.41 | +3.93 |
| Fe2 | 1 | 0.263 0.251 0.620 | 16 | 14.563 | +1.437 | 12.29 | 1.43 | +3.92 |
| Sn | 1 | 0.035 0.998 0.990 | 14 | 12.217 | +1.783 | 14.59 | 1.52 | 0.00 |
| Br1 | 1 | 0.181 0.765 0.327 | 7 | 7.630 | -0.630 | 37.43 | 2.08 | +0.11 |
| Br2 | 1 | 0.704 0.064 0.366 | 7 | 7.543 | -0.543 | 37.45 | 2.08 | +0.16 |
| Br3 | 1 | 0.933 0.236 0.662 | 7 | 7.628 | -0.628 | 37.37 | 2.07 | +0.11 |
| Br4 | 1 | 0.354 0.931 0.614 | 7 | 7.561 | -0.561 | 37.13 | 2.07 | +0.14 |
| Br5 | 1 | 0.755 0.659 0.521 | 7 | 7.570 | -0.570 | 38.33 | 2.09 | +0.13 |
| Br6 | 1 | 0.234 0.336 0.456 | 7 | 7.554 | -0.554 | 37.49 | 2.08 | +0.15 |
| Br7 | 1 | 0.077 0.784 0.816 | 7 | 7.609 | -0.609 | 36.26 | 2.05 | 0.00 |
| Br8 | 1 | 0.237 0.333 0.954 | 7 | 7.606 | -0.606 | 36.51 | 2.06 | 0.00 |
| Br9 | 1 | 0.835 0.664 0.028 | 7 | 7.603 | -0.603 | 37.28 | 2.07 | 0.00 |
| Br10 | 1 | 0.382 0.919 0.092 | 7 | 7.589 | -0.589 | 36.14 | 2.05 | 0.00 |
| Br11 | 1 | 0.689 0.079 0.885 | 7 | 7.595 | -0.595 | 36.31 | 2.05 | +0.01 |
| Br12 | 1 | 0.508 0.503 0.746 | 7 | 7.600 | -0.600 | 37.03 | 2.07 | +0.12 |
| Br13 | 1 | 0.987 0.210 0.164 | 7 | 7.603 | -0.603 | 36.66 | 2.06 | +0.01 |
| Br14 | 1 | 0.563 0.489 0.235 | 7 | 7.602 | -0.602 | 37.50 | 2.08 | +0.13 |

For an error bar the charges were found again in r²SCAN+U with lighter settings: 500 eV, a 2×2×1 mesh, a grid of 96×96×192 points and no rVV10.

```
* Integrated atomic properties
# Integrable properties 1 to 4
# Id   cp   ncp   Name  Z   mult     Volume            Pop             Lap          electrons
  1    1    1      Li   3   --   2.70183720E+01  2.08947745E+00 -3.69164371E-03  2.08964271E+00
  2    2    2      Li   3   --   2.72813312E+01  2.08952261E+00  6.32228463E-02  2.08942424E+00
  3    3    3      Li   3   --   2.65325495E+01  2.09182703E+00 -1.85087077E-01  2.09132336E+00
  4    4    4      Li   3   --   2.64981601E+01  2.09049591E+00  1.46057194E-01  2.09140969E+00
  5    5    5      Fe   26  --   7.97911650E+01  2.77899401E+01 -9.95630957E-01  1.45652146E+01
  6    6    6      Fe   26  --   8.29114977E+01  2.58119712E+01  2.68025917E+00  1.45626743E+01
  7    7    7      Br   35  --   2.52581260E+02  3.40685097E+01  7.10759505E-01  7.63019831E+00
  8    8    8      Br   35  --   2.52695562E+02  3.42049922E+01  4.40723945E+00  7.54270557E+00
  9    9    9      Br   35  --   2.52134791E+02  3.42700842E+01 -4.18220706E-01  7.62875976E+00
  10   10   10     Br   35  --   2.50589206E+02  3.53861957E+01 -1.36143382E+00  7.56127428E+00
  11   11   11     Br   35  --   2.58668443E+02  3.45914154E+01  5.62679738E+00  7.56972006E+00
  12   12   12     Br   35  --   2.53020912E+02  3.39874501E+01 -6.64962600E-01  7.55394918E+00
  13   13   13     Br   35  --   2.44567359E+02  3.40360066E+01  9.80187349E-02  7.60749808E+00
  14   14   14     Br   35  --   2.46342074E+02  3.52479961E+01  2.02109950E-01  7.60572173E+00
  15   15   15     Br   35  --   2.51506158E+02  3.43932132E+01 -2.16996169E+00  7.60187982E+00
  16   16   16     Br   35  --   2.43772718E+02  3.43064384E+01 -1.07333691E+00  7.58786955E+00
  17   17   17     Br   35  --   2.44951745E+02  3.45226709E+01 -5.47234688E-01  7.59389766E+00
  18   18   18     Br   35  --   2.49858281E+02  3.44887489E+01 -5.74452254E+00  7.60106046E+00
  19   19   19     Br   35  --   2.47244622E+02  3.42066169E+01  5.46109631E+00  7.60229077E+00
  20   20   20     Br   35  --   2.52992189E+02  7.23757350E+01 -6.24534260E+00  7.60216738E+00
  21   21   21     Sn   50  --   9.86417388E+01  4.69340256E+01  1.38646870E-02  1.22213200E+01
------------------------------------------------------------------------------------------------
  Sum                            3.86960013E+03  6.28983333E+02 -2.80191495E-12  1.56000001E+02
```

Then they were found with those settings in the hybrid HSE06, with no U.

```
       N       E                     dE             d eps       ncg     rms          rms(c)
DAV:   1    -0.984182898295E+02   -0.98418E+02   -0.25516E+00  2040   0.173E+01    0.150E+00
DAV:   2    -0.984383695871E+02   -0.20080E-01   -0.19597E-01  2850   0.535E+00    0.115E+00
DAV:   3    -0.984377440174E+02    0.62557E-03   -0.95730E-03  2445   0.172E+00    0.818E-01
DAV:   4    -0.984360723774E+02    0.16716E-02   -0.32081E-03  2010   0.818E-01    0.584E-01
DAV:   5    -0.984357555224E+02    0.31685E-03   -0.22243E-03  1485   0.609E-01    0.432E-01
DAV:   6    -0.984358604873E+02   -0.10496E-03   -0.12810E-03  1245   0.429E-01    0.325E-01
DAV:   7    -0.984359841404E+02   -0.12365E-03   -0.11694E-03  1230   0.407E-01    0.242E-01
DAV:   8    -0.984360936657E+02   -0.10953E-03   -0.45372E-04  1110   0.303E-01    0.177E-01
DAV:   9    -0.984361626287E+02   -0.68963E-04   -0.23527E-04   990   0.327E-01    0.130E-01
DAV:  10    -0.984362308317E+02   -0.68203E-04   -0.39216E-04  1200   0.244E-01    0.966E-02
DAV:  11    -0.984362687923E+02   -0.37961E-04   -0.13727E-04   960   0.264E-01    0.715E-02
DAV:  12    -0.984362968444E+02   -0.28052E-04   -0.12250E-04  1020   0.202E-01    0.529E-02
DAV:  13    -0.984363175907E+02   -0.20746E-04   -0.10358E-04  1020   0.211E-01    0.392E-02
DAV:  14    -0.984363327627E+02   -0.15172E-04   -0.79686E-05   945   0.184E-01
   1 F= -.98436333E+02 E0= -.98436333E+02  d E =-.467002E-17  mag=    10.0000
```

```
* Integrated atomic properties
# Integrable properties 1 to 4
# Id   cp   ncp   Name  Z   mult     Volume            Pop             Lap          electrons
  1    1    1      Li   3   --   2.74564067E+01  2.09682197E+00 -8.82461665E-03  2.09691362E+00
  2    2    2      Li   3   --   2.77299111E+01  2.09680642E+00  1.04530576E-01  2.09662918E+00
  3    3    3      Li   3   --   2.69621762E+01  2.09928968E+00 -1.55850404E-01  2.09866626E+00
  4    4    4      Li   3   --   2.69212032E+01  2.09792679E+00  1.05763412E-01  2.09870769E+00
  5    5    5      Fe   26  --   8.03557392E+01  2.77966816E+01 -1.03118179E+00  1.45718855E+01
  6    6    6      Fe   26  --   8.36389472E+01  2.58201575E+01  2.56706070E+00  1.45709248E+01
  7    7    7      Br   35  --   2.52415154E+02  3.40651294E+01  8.82676060E-01  7.62719844E+00
  8    8    8      Br   35  --   2.52397744E+02  3.42000301E+01  4.21860921E+00  7.53819542E+00
  9    9    9      Br   35  --   2.51824290E+02  3.42658597E+01 -3.96834913E-01  7.62511520E+00
  10   10   10     Br   35  --   2.50320926E+02  3.53821903E+01 -1.32436143E+00  7.55781215E+00
  11   11   11     Br   35  --   2.58515533E+02  3.45886086E+01  5.67458802E+00  7.56738062E+00
  12   12   12     Br   35  --   2.52719606E+02  3.39838855E+01 -6.46695254E-01  7.55094188E+00
  13   13   13     Br   35  --   2.44436826E+02  3.40358838E+01  1.35452360E-01  7.60708679E+00
  14   14   14     Br   35  --   2.46233763E+02  3.52476565E+01  3.13307478E-01  7.60490885E+00
  15   15   15     Br   35  --   2.51398887E+02  3.43934774E+01 -2.12190943E+00  7.60148064E+00
  16   16   16     Br   35  --   2.43619751E+02  3.43060145E+01 -1.02678440E+00  7.58697412E+00
  17   17   17     Br   35  --   2.44842422E+02  3.45227187E+01 -5.04387004E-01  7.59349476E+00
  18   18   18     Br   35  --   2.49558600E+02  3.44855968E+01 -5.76617807E+00  7.59809370E+00
  19   19   19     Br   35  --   2.47105984E+02  3.42071298E+01  5.35748052E+00  7.60229294E+00
  20   20   20     Br   35  --   2.52703096E+02  7.23717047E+01 -6.37296202E+00  7.59830321E+00
  21   21   21     Sn   50  --   9.84431679E+01  4.69196912E+01 -3.49899908E-03  1.22069956E+01
------------------------------------------------------------------------------------------------
  Sum                            3.86960013E+03  6.28983261E+02  5.22010777E-12  1.56000001E+02
```

The error bar is the root of the sum of the squares of the two changes in each element's mean. It covers the settings and the choice between these two functionals, and not the choice of how to divide space.

| Element | First run (e) | Lighter settings (e) | HSE06 (e) | ± |
| --- | --- | --- | --- | --- |
| Li | +0.910 | +0.910 | +0.902 | 0.007 |
| Fe | +1.435 | +1.436 | +1.429 | 0.007 |
| Sn | +1.783 | +1.779 | +1.793 | 0.015 |
| Br | -0.592 | -0.592 | -0.590 | 0.002 |

Hirshfeld's rule divides space otherwise. It shares the density at each point among the atoms in proportion to their free, neutral densities, and usually gives smaller charges. Here it was applied to the smooth valence density of the first run.

```
* Integrated atomic properties
# Integrable properties 1 to 4
# Id   cp   ncp   Name  Z   mult     Volume            Pop             Lap          electrons
  1    1    1      Li   3   --   1.15147381E+02  2.93186858E+00  1.82482667E+00  2.90574304E+00
  2    2    2      Li   3   --   1.14986776E+02  2.93227857E+00  1.82138347E+00  2.90656392E+00
  3    3    3      Li   3   --   1.09979683E+02  2.93676467E+00  1.81190085E+00  2.90963360E+00
  4    4    4      Li   3   --   1.10171726E+02  2.94072189E+00  1.80909659E+00  2.91226499E+00
  5    5    5      Fe   26  --   1.56706866E+02  2.62877598E+01  1.28159646E+00  1.56295235E+01
  6    6    6      Fe   26  --   1.70342049E+02  2.50709873E+01  1.34616820E+00  1.56289509E+01
  7    7    7      Br   35  --   2.09915809E+02  3.43993113E+01 -8.70859603E-01  7.11562002E+00
  8    8    8      Br   35  --   2.15055288E+02  3.38975757E+01 -6.59810623E-01  7.11577324E+00
  9    9    9      Br   35  --   2.03499068E+02  3.53225098E+01 -9.15391882E-01  7.11345619E+00
  10   10   10     Br   35  --   2.08236125E+02  3.37021590E+01 -7.27343425E-01  7.11633246E+00
  11   11   11     Br   35  --   2.19571411E+02  3.45622929E+01 -6.89062664E-01  7.13703677E+00
  12   12   12     Br   35  --   2.10459071E+02  3.42122067E+01 -7.11914444E-01  7.12139194E+00
  13   13   13     Br   35  --   2.03444105E+02  3.49432702E+01 -9.49127554E-01  7.10610095E+00
  14   14   14     Br   35  --   2.05664630E+02  3.46805893E+01 -9.45098916E-01  7.10678150E+00
  15   15   15     Br   35  --   2.09384522E+02  3.40085823E+01 -9.38338186E-01  7.10475345E+00
  16   16   16     Br   35  --   2.05168939E+02  3.61896405E+01 -9.27026773E-01  7.09997305E+00
  17   17   17     Br   35  --   2.05632411E+02  3.36676349E+01 -9.19415964E-01  7.10304506E+00
  18   18   18     Br   35  --   2.03846837E+02  3.51953077E+01 -8.68528898E-01  7.10701823E+00
  19   19   19     Br   35  --   2.05800301E+02  3.40345688E+01 -9.38371456E-01  7.10281779E+00
  20   20   20     Br   35  --   2.09056102E+02  3.37487307E+01 -8.44477967E-01  7.10309905E+00
  21   21   21     Sn   50  --   1.77531032E+02  4.82983493E+01  2.00979611E+00  1.35541211E+01
------------------------------------------------------------------------------------------------
  Sum                            3.86960013E+03  5.93963110E+02  7.99804667E-13  1.56000001E+02
```

critic2 took 17.0 s, reading the grids included, with 16 threads (Intel(R) Xeon(R) Processor).

| Element | Valence | Mean N | Hirshfeld charge (e) | Bader charge (e) |
| --- | --- | --- | --- | --- |
| Li | 3 | 2.909 | +0.091 | +0.910 |
| Fe | 16 | 15.629 | +0.371 | +1.435 |
| Sn | 14 | 13.554 | +0.446 | +1.783 |
| Br | 7 | 7.111 | -0.111 | -0.592 |

The nominal charges are oxidation states that were assumed with the composition, and not calculated, so they need not be this structure's. Against them the mean Bader charges are Li +0.91 for +1 (91%), Fe +1.44 for +3 (48%), Sn +1.78 for +4 (45%) and Br -0.59 for -1 (59%).

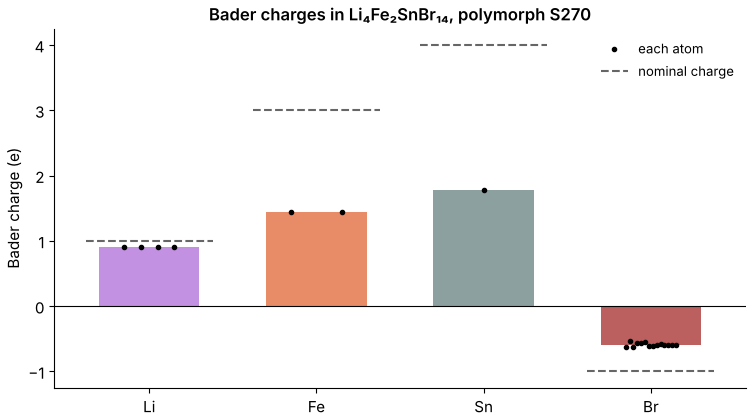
The Bader charge of each atom (dots) and each element's mean (bars), with the assumed nominal charges (dashed).

Neighbours are pairs with no third atom in the sphere that they span, and within 1.2 times either atom's nearest distance, with each distance scaled by the two covalent radii. A contact with under a fifth of the density of the densest one between the same elements is left out, as is one whose line dips twice. Along each pair's straight line the density of all electrons was interpolated, and its least value found. That lies close to the bond critical point of an unbent bond. It is low where closed shells touch, and higher where electrons are shared. Its place divides the distance into two radii.

| Pair | Distance (Å) | In the cell | Least density (e/Å³) | First radius (Å) | Second radius (Å) |
| --- | --- | --- | --- | --- | --- |
| Fe2–Br4 | 2.325 | 1 | 0.565 | 1.05 | 1.28 |
| Fe1–Br2 | 2.329 | 1 | 0.567 | 1.05 | 1.28 |
| Fe2–Br6 | 2.329 | 1 | 0.557 | 1.05 | 1.28 |
| Fe1–Br5 | 2.348 | 1 | 0.542 | 1.06 | 1.29 |
| Fe2–Br12 | 2.357 | 1 | 0.528 | 1.06 | 1.30 |
| Fe1–Br14 | 2.370 | 1 | 0.522 | 1.07 | 1.30 |
| Fe2–Br3 | 2.378 | 1 | 0.506 | 1.07 | 1.31 |
| Fe1–Br1 | 2.404 | 1 | 0.488 | 1.06 | 1.35 |
| Sn–Br10 | 2.608 | 1 | 0.436 | 1.20 | 1.41 |
| Sn–Br11 | 2.619 | 1 | 0.427 | 1.20 | 1.41 |
| Sn–Br13 | 2.629 | 1 | 0.418 | 1.21 | 1.42 |
| Sn–Br7 | 2.631 | 1 | 0.416 | 1.21 | 1.42 |
| Sn–Br8 | 2.632 | 1 | 0.416 | 1.21 | 1.42 |
| Sn–Br9 | 2.633 | 1 | 0.415 | 1.21 | 1.42 |
| Li2–Br2 | 2.615 | 1 | 0.089 | 0.84 | 1.78 |
| Li1–Br5 | 2.627 | 1 | 0.085 | 0.84 | 1.79 |
| Li1–Br4 | 2.676 | 1 | 0.073 | 0.86 | 1.82 |
| Li3–Br8 | 2.690 | 1 | 0.076 | 0.86 | 1.83 |
| Li1–Br7 | 2.693 | 1 | 0.075 | 0.86 | 1.83 |
| Li2–Br13 | 2.699 | 1 | 0.074 | 0.86 | 1.84 |
| Li3–Br7 | 2.699 | 1 | 0.074 | 0.86 | 1.84 |
| Li3–Br11 | 2.713 | 1 | 0.072 | 0.87 | 1.84 |
| Li4–Br13 | 2.728 | 1 | 0.069 | 0.87 | 1.86 |
| Li4–Br14 | 2.730 | 1 | 0.069 | 0.87 | 1.86 |
| Li4–Br9 | 2.730 | 1 | 0.069 | 0.87 | 1.86 |
| Li4–Br10 | 2.734 | 1 | 0.069 | 0.87 | 1.86 |
| Li4–Br8 | 2.739 | 1 | 0.067 | 0.88 | 1.86 |
| Li2–Br1 | 2.742 | 1 | 0.067 | 0.88 | 1.86 |
| Li1–Br11 | 2.744 | 1 | 0.067 | 0.88 | 1.87 |
| Li3–Br9 | 2.747 | 1 | 0.067 | 0.88 | 1.87 |
| Li4–Br1 | 2.747 | 1 | 0.066 | 0.88 | 1.87 |
| Li3–Br3 | 2.750 | 1 | 0.062 | 0.88 | 1.87 |
| Li1–Br3 | 2.753 | 1 | 0.061 | 0.88 | 1.87 |
| Li3–Br12 | 2.770 | 1 | 0.059 | 0.89 | 1.88 |
| Li2–Br10 | 2.784 | 1 | 0.061 | 0.89 | 1.89 |
| Li2–Br6 | 2.796 | 1 | 0.055 | 0.89 | 1.90 |
| Li2–Br14 | 2.910 | 1 | 0.045 | 0.93 | 1.98 |
| Li1–Br12 | 2.995 | 1 | 0.036 | 0.96 | 2.04 |

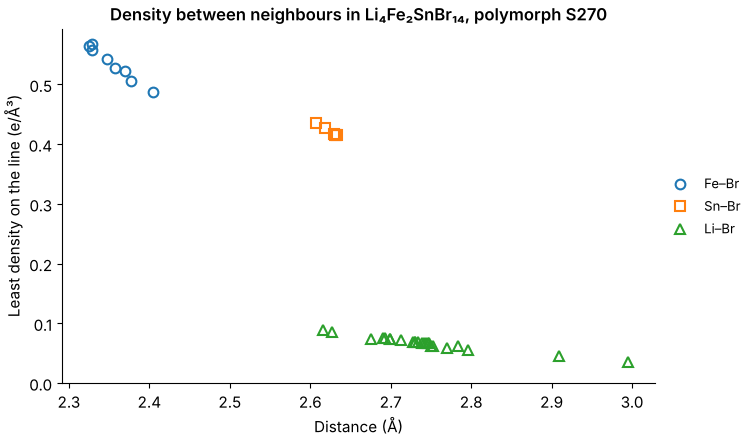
The least electron density on the straight line between each pair of neighbours, against their distance.

This is the density in e/Å³ along the densest contact of each pair of elements, against the share of the way from the first atom to the second.

| Share | Fe–Br, 2.33 Å | Sn–Br, 2.61 Å | Li–Br, 2.62 Å |
| --- | --- | --- | --- |
| 0.15 | 20.7 | 23.1 | 1.52 |
| 0.20 | 9.97 | 10.8 | 0.46 |
| 0.25 | 4.2 | 4.14 | 0.164 |
| 0.30 | 1.82 | 1.65 | 0.0937 |
| 0.35 | 0.939 | 0.795 | 0.0944 |
| 0.40 | 0.635 | 0.514 | 0.124 |
| 0.45 | 0.567 | 0.438 | 0.176 |
| 0.50 | 0.614 | 0.454 | 0.259 |
| 0.55 | 0.74 | 0.534 | 0.384 |
| 0.60 | 0.934 | 0.682 | 0.575 |
| 0.65 | 1.2 | 0.908 | 0.849 |
| 0.70 | 1.62 | 1.24 | 1.23 |
| 0.75 | 2.68 | 1.85 | 1.89 |
| 0.80 | 7.25 | 4.18 | 4.18 |
| 0.85 | 28.5 | 17.2 | 17 |

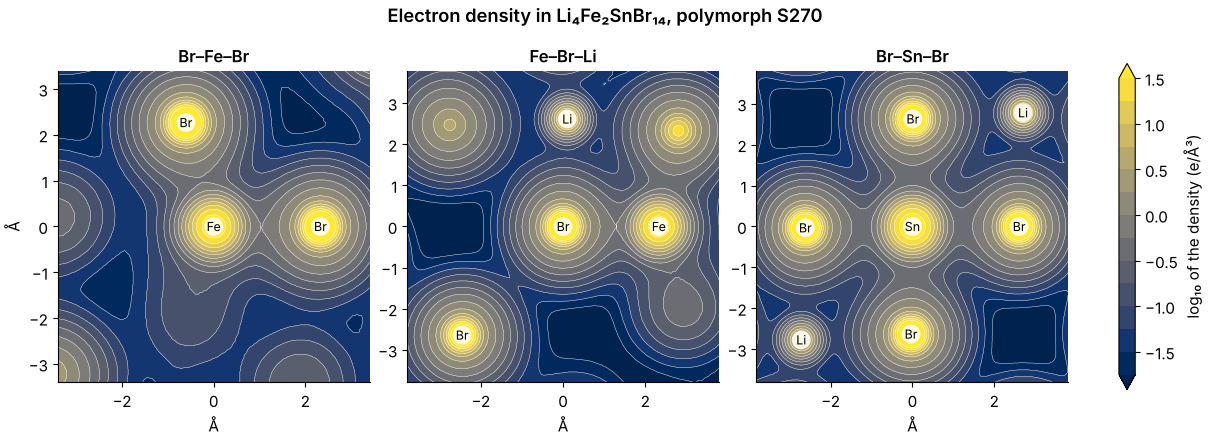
The density of all electrons in planes through Br–Fe–Br, Fe–Br–Li and Br–Sn–Br, with contours a quarter of a decade apart. Atoms within 0.35 Å of a plane are labelled.

The electron localisation function, ELF, is near 1 where electrons pair, 0.5 in a uniform gas, and near 0 between closed shells. It was found from the smooth valence orbitals, as the mean of the two spins', on a grid of 40×40×80 points, so it is only qualitative near a nucleus, and means nothing inside the cores. These are its values along the same lines.

| Share | Fe–Br | Sn–Br | Li–Br |
| --- | --- | --- | --- |
| 0.25 | 0.53 | 0.15 | 0.03 |
| 0.30 | 0.34 | 0.26 | 0.01 |
| 0.35 | 0.21 | 0.29 | 0.06 |
| 0.40 | 0.24 | 0.29 | 0.35 |
| 0.45 | 0.39 | 0.37 | 0.70 |
| 0.50 | 0.58 | 0.57 | 0.82 |
| 0.55 | 0.74 | 0.73 | 0.85 |
| 0.60 | 0.82 | 0.81 | 0.88 |
| 0.65 | 0.84 | 0.83 | 0.89 |
| 0.70 | 0.82 | 0.83 | 0.89 |
| 0.75 | 0.77 | 0.79 | 0.86 |

| Pair | Mean ELF where the density is least |
| --- | --- |
| Fe–Br | 0.38 |
| Sn–Br | 0.40 |
| Li–Br | 0.02 |

Its maxima above 0.6 that lie over 0.45 Å from every nucleus mark bonding pairs, lone pairs, or the closed outer shell of an anion or a cation. One this close to a heavy atom can lie inside its core. In a void with almost no density the function is unreliable. Those over 0.5 Å beyond the nearest atom's covalent radius aren't listed. This is the highest beside each site.

| Nearest site | ELF | Fractional position | Distance (Å) | Next nearest | Its distance (Å) |
| --- | --- | --- | --- | --- | --- |
| Br7 | 0.91 | 0.200 0.825 0.812 | 0.84 | Sn | 2.97 |
| Br10 | 0.91 | 0.475 0.950 0.062 | 0.82 | Sn | 2.98 |
| Br13 | 0.91 | 0.875 0.175 0.175 | 0.80 | Sn | 3.03 |
| Br11 | 0.91 | 0.600 0.025 0.912 | 0.83 | Sn | 2.92 |
| Br9 | 0.91 | 0.725 0.700 0.038 | 0.83 | Sn | 2.92 |
| Br8 | 0.91 | 0.325 0.300 0.925 | 0.81 | Sn | 2.98 |
| Br1 | 0.91 | 0.100 0.725 0.362 | 0.84 | Fe1 | 2.91 |
| Br3 | 0.91 | 0.850 0.250 0.612 | 0.80 | Fe2 | 2.74 |
| Br14 | 0.91 | 0.675 0.475 0.225 | 0.80 | Fe1 | 2.85 |
| Br5 | 0.91 | 0.725 0.525 0.512 | 0.88 | Fe1 | 2.72 |
| Br12 | 0.91 | 0.450 0.550 0.788 | 0.79 | Fe2 | 2.70 |
| Br2 | 0.91 | 0.775 0.125 0.425 | 0.84 | Fe1 | 2.73 |
| Br4 | 0.91 | 0.250 0.850 0.612 | 0.81 | Fe2 | 2.69 |
| Br6 | 0.91 | 0.125 0.375 0.438 | 0.82 | Fe2 | 2.73 |

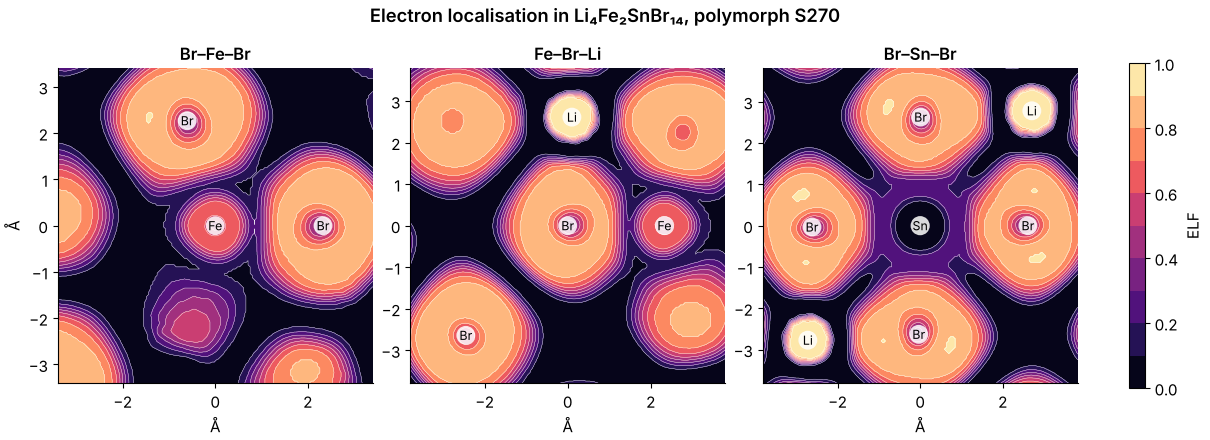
The electron localisation function of the valence electrons in planes through Br–Fe–Br, Fe–Br–Li and Br–Sn–Br. Atoms within 0.35 Å of a plane are labelled, and values inside their cores mean nothing. Any specks or ragged edges where the density is low are numerical noise.

VASP averages an electron's electrostatic energy in the smooth density over a small sphere round each nucleus. Between atoms of one element, a lower energy tends to bind the core electrons more tightly. It isn't a core level, which also feels exchange and correlation, and the true shape of the atom's own shells inside its sphere. So calculated core levels can split by more or less. These are VASP's values in eV, with the atoms in order of atomic number.

```
 average (electrostatic) potential at core
       1 -44.8141       2 -44.8025       3 -44.7707       4 -44.7152       5 -97.6930
       6 -97.6678       7 -69.0111       8 -68.9157       9 -69.0748      10 -69.0189
      11 -68.8358      12 -68.9375      13 -69.1569      14 -69.0992      15 -69.1022
      16 -69.1226      17 -69.1639      18 -69.0728      19 -69.1507      20 -69.0631
      21 -86.2091
```

| Site | Energy at the core (eV) | Below the element's mean (eV) | Madelung potential of the Bader charges (V) | Of the nominal charges (V) |
| --- | --- | --- | --- | --- |
| Li1 | -44.814 | +0.04 | -7.23 | -9.22 |
| Li2 | -44.803 | +0.03 | -6.78 | -8.57 |
| Li3 | -44.771 | 0.00 | -6.78 | -8.46 |
| Li4 | -44.715 | -0.06 | -6.46 | -7.97 |
| Fe1 | -97.693 | +0.01 | -11.00 | -22.34 |
| Fe2 | -97.668 | -0.01 | -11.70 | -22.81 |
| Sn | -86.209 | 0.00 | -11.96 | -25.82 |
| Br1 | -69.011 | -0.04 | +6.23 | +9.87 |
| Br2 | -68.916 | -0.14 | +4.87 | +8.98 |
| Br3 | -69.075 | +0.02 | +6.33 | +10.30 |
| Br4 | -69.019 | -0.03 | +5.39 | +10.09 |
| Br5 | -68.836 | -0.22 | +5.00 | +9.12 |
| Br6 | -68.938 | -0.11 | +4.94 | +9.45 |
| Br7 | -69.157 | +0.11 | +6.23 | +10.48 |
| Br8 | -69.099 | +0.05 | +6.29 | +10.60 |
| Br9 | -69.102 | +0.05 | +5.96 | +9.97 |
| Br10 | -69.123 | +0.07 | +6.08 | +10.50 |
| Br11 | -69.164 | +0.11 | +6.06 | +10.43 |
| Br12 | -69.073 | +0.02 | +5.65 | +9.43 |
| Br13 | -69.151 | +0.10 | +5.87 | +9.63 |
| Br14 | -69.063 | +0.01 | +5.58 | +8.94 |

The Madelung potentials are Ewald sums over point charges at the other nuclei. A higher one binds electrons more tightly, but it leaves out the atom's own charge and the shapes of its neighbours, so it need not follow small shifts. Their energy, E = ½ Σ qV, is -3.01 eV per atom with the Bader charges and -9.78 with the nominal ones.

## Thermal expansion and heat capacity of polymorph S270

The phonons here are calculated in the learned interatomic potential that was used for the structure search.

A harmonic crystal doesn't expand. A real one does because its frequencies change with strain, so that straining it can lower the phonons' free energy at the cost of some elastic energy. Two routes are taken. The first expands to first order about the static structure, which gives every direction. The second finds the least of the free energy over several volumes, which also gives the bulk modulus against temperature, but it keeps the static shape of the cell at each volume. Neither includes the change of frequency that the phonons' own amplitudes bring.

### Polymorph S270

The structure (P1, 21 atoms) was taken from DFT and relaxed again in the learned potential, since phonons need a structure at rest in the forces that are used. Its volume went from 27.305 to 26.888 Å³ per atom, a change of −1.5%, and the furthest that an atom moved within the cell was 0.028 Å. The conventional cell is then a = 6.642, b = 6.722 and c = 13.325 Å, with α = 99.3°, β = 102.0° and γ = 98.1°.

The force constants come from moving each of the 21 atoms of the primitive cell by ±0.02 Å along three axes, in a supercell of 252 atoms whose shortest repeat is 20.2 Å. On a mesh of 12×12×6 wave vectors, which avoids Γ, the frequencies reach 9.81 THz and average 4.14 THz. The lowest is 0.03 THz, so none is imaginary.

The mesh's modes are spread as follows, per atom of the crystal. Each mode is divided among the elements by their shares of its kinetic energy.

| Frequency (THz) | All | Li | Fe | Br | Sn |
| --- | --- | --- | --- | --- | --- |
| 0.00 to 0.33 | 0.0033 | 0.0001 | 0.0003 | 0.0027 | 0.0003 |
| 0.33 to 0.65 | 0.0266 | 0.0005 | 0.0022 | 0.0216 | 0.0022 |
| 0.65 to 0.98 | 0.0877 | 0.0016 | 0.0082 | 0.0725 | 0.0054 |
| 0.98 to 1.31 | 0.1705 | 0.0025 | 0.0144 | 0.1439 | 0.0098 |
| 1.31 to 1.64 | 0.2331 | 0.0037 | 0.0151 | 0.2040 | 0.0104 |
| 1.64 to 1.96 | 0.2575 | 0.0043 | 0.0136 | 0.2310 | 0.0086 |
| 1.96 to 2.29 | 0.1358 | 0.0029 | 0.0058 | 0.1253 | 0.0018 |
| 2.29 to 2.62 | 0.2471 | 0.0051 | 0.0109 | 0.2286 | 0.0026 |
| 2.62 to 2.94 | 0.1951 | 0.0038 | 0.0142 | 0.1752 | 0.0019 |
| 2.94 to 3.27 | 0.1656 | 0.0041 | 0.0087 | 0.1460 | 0.0068 |
| 3.27 to 3.60 | 0.2231 | 0.0042 | 0.0033 | 0.1943 | 0.0213 |
| 3.60 to 3.93 | 0.0164 | 0.0004 | 0.0001 | 0.0135 | 0.0024 |
| 4.25 to 4.58 | 0.1254 | 0.0482 | 0.0012 | 0.0760 | 0.0001 |
| 4.58 to 4.91 | 0.0636 | 0.0378 | 0.0011 | 0.0247 | 0.0000 |
| 4.91 to 5.23 | 0.0110 | 0.0085 | 0.0003 | 0.0022 | 0.0001 |
| 5.23 to 5.56 | 0.0740 | 0.0482 | 0.0025 | 0.0204 | 0.0029 |
| 5.56 to 5.89 | 0.1099 | 0.0301 | 0.0014 | 0.0723 | 0.0061 |
| 5.89 to 6.21 | 0.1399 | 0.0298 | 0.0017 | 0.0952 | 0.0132 |
| 6.21 to 6.54 | 0.0821 | 0.0458 | 0.0022 | 0.0229 | 0.0113 |
| 6.54 to 6.87 | 0.0542 | 0.0340 | 0.0025 | 0.0117 | 0.0061 |
| 6.87 to 7.20 | 0.0450 | 0.0342 | 0.0025 | 0.0061 | 0.0022 |
| 7.20 to 7.52 | 0.0617 | 0.0420 | 0.0052 | 0.0097 | 0.0048 |
| 7.52 to 7.85 | 0.0515 | 0.0248 | 0.0101 | 0.0115 | 0.0050 |
| 7.85 to 8.18 | 0.0832 | 0.0433 | 0.0144 | 0.0162 | 0.0094 |
| 8.18 to 8.50 | 0.0496 | 0.0215 | 0.0157 | 0.0100 | 0.0024 |
| 8.50 to 8.83 | 0.0726 | 0.0316 | 0.0237 | 0.0140 | 0.0033 |
| 8.83 to 9.16 | 0.0585 | 0.0173 | 0.0271 | 0.0133 | 0.0009 |
| 9.16 to 9.49 | 0.0925 | 0.0220 | 0.0479 | 0.0219 | 0.0008 |
| 9.49 to 9.81 | 0.0633 | 0.0195 | 0.0296 | 0.0135 | 0.0006 |

#### Heat capacity and entropy

With x = hν/kT, a mode adds k·x²eˣ/(eˣ − 1)² to the heat capacity, k[x/(eˣ − 1) − ln(1 − e⁻ˣ)] to the entropy, and hν/2 + kT ln(1 − e⁻ˣ) to the free energy. These are averaged over the mesh, and given per atom. The mean square frequency is 24.00 THz², which corresponds to a Debye temperature of (h/k)·√(5⟨ν²⟩/3) = 304 K.

| T (K) | Free energy (meV) | Energy (meV) | Entropy (k) | Cv (k) | Cv (J/(g K)) |
| --- | --- | --- | --- | --- | --- |
| 0 | 25.66 | 25.66 | 0.0000 | 0.0000 | 0.0000 |
| 30 | 25.33 | 26.39 | 0.4090 | 0.7682 | 0.0974 |
| 40 | 24.87 | 27.19 | 0.6738 | 1.0774 | 0.1366 |
| 50 | 24.17 | 28.23 | 0.9426 | 1.3335 | 0.1691 |
| 75 | 21.44 | 31.66 | 1.5808 | 1.8155 | 0.2302 |
| 100 | 17.41 | 35.94 | 2.1510 | 2.1431 | 0.2718 |
| 125 | 12.22 | 40.82 | 2.6547 | 2.3657 | 0.3000 |
| 150 | 6.01 | 46.09 | 3.1003 | 2.5181 | 0.3193 |
| 200 | −9.03 | 57.37 | 3.8527 | 2.7007 | 0.3425 |
| 250 | −26.99 | 69.24 | 4.4669 | 2.7987 | 0.3549 |
| 300 | −47.38 | 81.43 | 4.9827 | 2.8563 | 0.3622 |
| 350 | −69.82 | 93.83 | 5.4259 | 2.8925 | 0.3668 |
| 400 | −94.05 | 106.34 | 5.8138 | 2.9168 | 0.3699 |
| 450 | −119.86 | 118.95 | 6.1584 | 2.9337 | 0.3720 |
| 500 | −147.07 | 131.62 | 6.4681 | 2.9460 | 0.3736 |
| 600 | −205.20 | 157.08 | 7.0068 | 2.9622 | 0.3757 |
| 700 | −267.60 | 182.65 | 7.4642 | 2.9720 | 0.3769 |
| 800 | −333.67 | 208.29 | 7.8615 | 2.9785 | 0.3777 |
| 900 | −402.96 | 233.98 | 8.2126 | 2.9830 | 0.3783 |
| 1000 | −475.11 | 259.70 | 8.5271 | 2.9862 | 0.3787 |

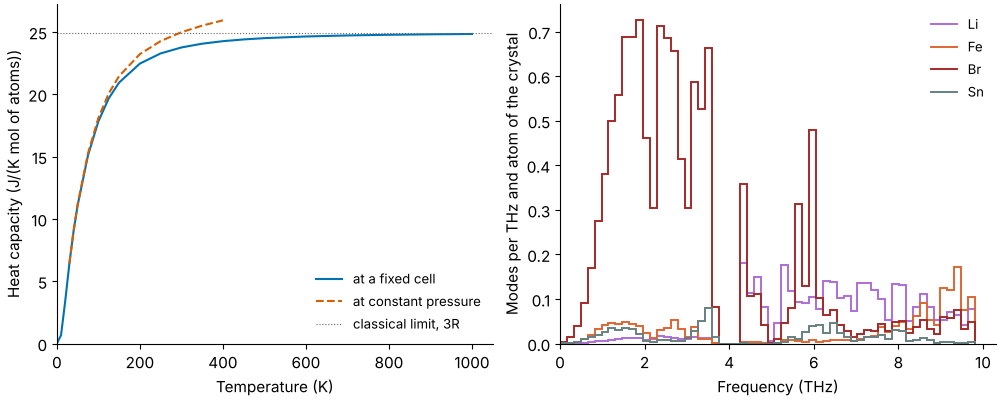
The lattice's heat capacity in S270 (left), and the density of the phonons from which it comes, divided among the elements by their shares of each mode's kinetic energy (right). The curve at constant pressure ends before the strain from warming passes 1.7% in the mean or 3% in one direction.

#### Stiffness

The cell was strained by ±0.6% in each of the six Voigt directions, with shears as engineering strains, and its atoms were relaxed each time. x, y and z are the Cartesian axes in which the conventional cell's unit vectors are a = (1.000, 0.000, 0.000), b = (−0.142, 0.990, 0.000), c = (−0.208, −0.194, 0.959). Stresses are in GPa, and positive in tension.

| Strain | xx | yy | zz | yz | xz | xy | Energy (meV/atom) | Largest shift (Å) |
| --- | --- | --- | --- | --- | --- | --- | --- | --- |
| +xx | 0.115 | 0.039 | 0.050 | 0.002 | 0.001 | −0.006 | 0.059 | 0.018 |
| −xx | −0.125 | −0.040 | −0.052 | −0.003 | −0.001 | 0.007 | 0.063 | 0.018 |
| +yy | 0.039 | 0.169 | 0.062 | −0.007 | 0.010 | −0.025 | 0.086 | 0.021 |
| −yy | −0.040 | −0.181 | −0.065 | 0.007 | −0.011 | 0.027 | 0.090 | 0.020 |
| +zz | 0.049 | 0.062 | 0.204 | −0.005 | 0.026 | 0.011 | 0.104 | 0.013 |
| −zz | −0.053 | −0.065 | −0.219 | 0.005 | −0.028 | −0.012 | 0.109 | 0.012 |
| +yz | 0.002 | −0.008 | −0.006 | 0.071 | 0.005 | 0.009 | 0.036 | 0.007 |
| −yz | −0.003 | 0.006 | 0.005 | −0.071 | −0.005 | −0.008 | 0.036 | 0.008 |
| +xz | 0.001 | 0.010 | 0.027 | 0.005 | 0.046 | 0.003 | 0.024 | 0.011 |
| −xz | −0.002 | −0.011 | −0.028 | −0.005 | −0.046 | −0.004 | 0.024 | 0.011 |
| +xy | −0.008 | −0.026 | 0.011 | 0.008 | 0.003 | 0.044 | 0.022 | 0.012 |
| −xy | 0.005 | 0.025 | −0.012 | −0.008 | −0.003 | −0.043 | 0.022 | 0.012 |

Each column of the stiffness is the difference between two such stresses over 0.012. So C₁₁ = (0.115 − (−0.125))/0.012 = 20.1 GPa. Making the matrix symmetric and giving it the relaxed structure's symmetry changes no entry by more than 0.1 GPa.

| C (GPa) | xx | yy | zz | yz | xz | xy |
| --- | --- | --- | --- | --- | --- | --- |
| xx | 20.1 | 6.6 | 8.6 | 0.4 | 0.2 | −1.0 |
| yy | 6.6 | 29.1 | 10.6 | −1.2 | 1.8 | −4.3 |
| zz | 8.6 | 10.6 | 35.2 | −0.9 | 4.5 | 1.9 |
| yz | 0.4 | −1.2 | −0.9 | 11.8 | 0.8 | 1.4 |
| xz | 0.2 | 1.8 | 4.5 | 0.8 | 7.7 | 0.6 |
| xy | −1.0 | −4.3 | 1.9 | 1.4 | 0.6 | 7.2 |

Its least eigenvalue is 5.5 GPa, so it resists every strain. Its inverse is the compliance S, and one over the sum of S's upper left nine entries is the static bulk modulus under even pressure, 13.3 GPa.

#### Grüneisen parameters

The force constants were calculated again in each of the twelve strained cells. A mode with eigenvector e and angular frequency ω then has γᵢ = −⟨e|∂D/∂εᵢ|e⟩/(2ω²) = −∂ln ω/∂εᵢ, where D is the dynamical matrix, and its volume parameter is the mean of γ along x, y and z. The optical modes at Γ are these. Modes within 0.005 THz share their mean. No separate long-range electric term is added to the phonons, so the splitting of longitudinal from transverse optical modes is missing at Γ and rough near it.

| Mode | THz | Mostly | γ xx | γ yy | γ zz | γ volume |
| --- | --- | --- | --- | --- | --- | --- |
| 4 | 0.84 | Br 87% | 1.62 | 0.59 | 0.95 | 1.05 |
| 5 | 1.07 | Br 87% | 2.44 | 4.00 | 3.05 | 3.16 |
| 6 | 1.09 | Br 81% | 2.22 | 1.63 | 2.72 | 2.19 |
| 7 | 1.21 | Br 82% | 1.11 | 2.30 | 1.99 | 1.80 |
| 8 | 1.40 | Br 95% | 1.53 | 1.68 | 2.36 | 1.86 |
| 9 | 1.45 | Br 88% | 1.77 | 3.34 | 2.36 | 2.49 |
| 10 | 1.54 | Br 86% | 1.05 | 0.83 | 3.00 | 1.63 |
| 11 | 1.71 | Br 92% | 1.04 | 2.58 | 2.88 | 2.17 |
| 12 | 1.74 | Br 89% | 2.10 | 1.23 | 2.87 | 2.07 |
| 13 | 1.83 | Br 89% | 1.84 | 1.33 | 2.56 | 1.91 |
| 14 | 1.89 | Br 93% | 1.33 | 2.25 | 1.90 | 1.83 |
| 15 | 1.93 | Br 88% | 1.53 | 2.21 | 2.22 | 1.98 |
| 16 | 1.96 | Br 91% | 1.33 | 1.89 | 2.23 | 1.82 |
| 17 | 2.06 | Br 95% | 1.63 | 1.95 | 1.22 | 1.60 |
| 18 | 2.10 | Br 94% | 1.03 | 1.78 | 1.53 | 1.45 |
| 19 | 2.21 | Br 94% | 1.21 | 2.06 | 1.54 | 1.60 |
| 20 | 2.34 | Br 90% | 1.48 | 1.52 | 1.02 | 1.34 |
| 21 | 2.40 | Br 96% | 1.25 | 1.24 | 1.96 | 1.49 |
| 22 | 2.42 | Br 91% | 1.04 | 2.20 | 1.21 | 1.49 |
| 23 | 2.49 | Br 93% | 0.66 | 1.26 | 0.70 | 0.88 |
| 24 | 2.55 | Br 86% | 1.06 | 1.19 | 1.07 | 1.11 |
| 25 | 2.62 | Br 85% | 0.28 | 0.62 | 0.82 | 0.57 |
| 26 | 2.72 | Br 92% | 0.17 | 1.41 | 0.25 | 0.61 |
| 27 | 2.82 | Br 85% | 0.70 | 0.77 | 0.32 | 0.60 |
| 28 | 2.87 | Br 90% | 1.16 | 0.93 | 0.95 | 1.01 |
| 29 | 3.00 | Br 91% | 0.61 | 1.08 | 1.29 | 0.99 |
| 30 | 3.06 | Br 82% | 0.47 | 0.97 | 1.05 | 0.83 |
| 31 | 3.09 | Br 88% | 0.60 | 0.74 | 0.65 | 0.67 |
| 32 | 3.26 | Br 93% | 0.49 | 0.76 | 0.82 | 0.69 |
| 33 | 3.28 | Br 93% | 0.26 | 0.64 | 0.84 | 0.58 |
| 34 | 3.39 | Br 67% | 0.14 | 0.28 | 0.46 | 0.30 |
| 35 | 3.45 | Br 96% | 0.46 | 0.70 | 1.06 | 0.74 |
| 36 | 3.55 | Br 86% | 0.64 | 0.75 | 0.72 | 0.70 |
| 37 | 3.59 | Br 89% | 0.79 | 0.78 | 0.91 | 0.83 |
| 38 | 4.33 | Br 63% | 1.37 | 1.44 | 2.40 | 1.73 |
| 39 | 4.41 | Br 93% | 0.33 | 1.15 | 1.05 | 0.84 |
| 40 | 4.46 | Li 79% | 1.71 | 0.44 | 1.21 | 1.12 |
| 41 | 4.60 | Li 55% | 0.86 | 3.69 | 1.19 | 1.91 |
| 42 | 5.21 | Li 78% | 1.62 | 1.70 | 3.52 | 2.28 |
| 43 | 5.45 | Li 44% | 0.56 | 1.92 | 2.04 | 1.51 |
| 44 | 5.62 | Li 67% | 1.59 | 1.71 | 2.74 | 2.01 |
| 45 | 5.72 | Br 98% | 0.30 | 0.29 | 0.47 | 0.35 |
| 46 | 5.94 | Br 63% | 0.28 | 1.19 | 0.73 | 0.73 |
| 47 | 5.97 | Br 85% | 0.46 | 0.42 | 0.67 | 0.52 |
| 48 | 6.00 | Br 75% | 0.31 | 0.92 | 0.62 | 0.62 |
| 49 | 6.35 | Li 81% | 1.68 | 1.69 | 2.78 | 2.05 |
| 50 | 6.53 | Li 40% | 0.43 | 0.97 | 1.92 | 1.11 |
| 51 | 6.88 | Li 77% | 0.80 | 1.92 | 2.32 | 1.68 |
| 52 | 7.13 | Li 71% | 0.27 | 2.64 | 1.04 | 1.32 |
| 53 | 7.24 | Li 47% | 0.59 | 1.01 | 1.54 | 1.05 |
| 54 | 7.50 | Li 70% | 0.96 | 1.53 | 1.55 | 1.35 |
| 55 | 7.91 | Li 52% | 0.43 | 0.62 | 1.49 | 0.85 |
| 56 | 8.15 | Li 44% | 0.17 | 1.10 | 0.67 | 0.65 |
| 57 | 8.27 | Li 53% | 0.57 | 0.78 | 0.95 | 0.77 |
| 58 | 8.53 | Fe 42% | 0.31 | 0.47 | 0.87 | 0.55 |
| 59 | 8.57 | Li 54% | 0.27 | 0.64 | 1.11 | 0.68 |
| 60 | 9.09 | Fe 58% | 0.33 | 0.17 | 0.49 | 0.33 |
| 61 | 9.19 | Fe 56% | 0.26 | 0.28 | 0.41 | 0.32 |
| 62 | 9.41 | Fe 55% | 0.07 | 0.11 | 0.53 | 0.24 |
| 63 | 9.54 | Li 42% | 0.24 | 0.16 | 0.61 | 0.34 |

Over the whole mesh, with the branches numbered by frequency at each wave vector:

| Branch | Range (THz) | Mean γ | Its standard deviation | Heat capacity at 300 K (k) | Mostly |
| --- | --- | --- | --- | --- | --- |
| 1 | 0.03 to 1.00 | 2.68 | 0.58 | 0.997 | Br 82% |
| 2 | 0.15 to 1.09 | 2.47 | 0.40 | 0.998 | Br 83% |
| 3 | 0.23 to 1.20 | 2.36 | 0.45 | 0.998 | Br 83% |
| 4 | 0.70 to 1.28 | 2.34 | 0.46 | 0.998 | Br 83% |
| 5 | 0.86 to 1.33 | 2.30 | 0.40 | 0.997 | Br 85% |
| 6 | 1.09 to 1.39 | 2.18 | 0.42 | 0.997 | Br 85% |
| 7 | 1.15 to 1.44 | 2.00 | 0.27 | 0.996 | Br 86% |
| 8 | 1.24 to 1.50 | 2.00 | 0.23 | 0.996 | Br 87% |
| 9 | 1.41 to 1.56 | 2.03 | 0.22 | 0.995 | Br 87% |
| 10 | 1.46 to 1.61 | 1.99 | 0.20 | 0.995 | Br 88% |
| 11 | 1.54 to 1.71 | 1.96 | 0.16 | 0.994 | Br 89% |
| 12 | 1.59 to 1.76 | 2.00 | 0.17 | 0.994 | Br 89% |
| 13 | 1.66 to 1.85 | 1.96 | 0.18 | 0.994 | Br 89% |
| 14 | 1.72 to 1.88 | 1.88 | 0.18 | 0.993 | Br 88% |
| 15 | 1.79 to 1.93 | 1.79 | 0.15 | 0.993 | Br 90% |
| 16 | 1.85 to 1.97 | 1.79 | 0.14 | 0.992 | Br 91% |
| 17 | 1.90 to 2.06 | 1.68 | 0.12 | 0.992 | Br 94% |
| 18 | 1.97 to 2.12 | 1.56 | 0.14 | 0.991 | Br 91% |
| 19 | 2.09 to 2.28 | 1.39 | 0.14 | 0.990 | Br 92% |
| 20 | 2.25 to 2.37 | 1.11 | 0.15 | 0.989 | Br 92% |
| 21 | 2.32 to 2.42 | 1.10 | 0.19 | 0.988 | Br 93% |
| 22 | 2.39 to 2.49 | 1.08 | 0.16 | 0.987 | Br 93% |
| 23 | 2.43 to 2.55 | 1.00 | 0.17 | 0.987 | Br 92% |
| 24 | 2.48 to 2.61 | 0.97 | 0.17 | 0.986 | Br 92% |
| 25 | 2.55 to 2.71 | 0.68 | 0.13 | 0.985 | Br 91% |
| 26 | 2.62 to 2.76 | 0.78 | 0.10 | 0.985 | Br 90% |
| 27 | 2.69 to 2.83 | 0.80 | 0.13 | 0.984 | Br 89% |
| 28 | 2.76 to 2.93 | 0.95 | 0.12 | 0.983 | Br 89% |
| 29 | 2.84 to 3.04 | 0.85 | 0.07 | 0.982 | Br 90% |
| 30 | 3.03 to 3.17 | 0.65 | 0.11 | 0.980 | Br 88% |
| 31 | 3.09 to 3.22 | 0.71 | 0.07 | 0.979 | Br 86% |
| 32 | 3.20 to 3.29 | 0.68 | 0.05 | 0.978 | Br 90% |
| 33 | 3.25 to 3.35 | 0.72 | 0.07 | 0.977 | Br 88% |
| 34 | 3.34 to 3.44 | 0.67 | 0.15 | 0.976 | Br 87% |
| 35 | 3.43 to 3.49 | 0.68 | 0.10 | 0.975 | Br 87% |
| 36 | 3.46 to 3.55 | 0.72 | 0.12 | 0.974 | Br 87% |
| 37 | 3.53 to 3.64 | 0.64 | 0.07 | 0.973 | Br 84% |
| 38 | 4.26 to 4.39 | 1.59 | 0.26 | 0.961 | Br 67% |
| 39 | 4.33 to 4.44 | 1.45 | 0.46 | 0.960 | Br 63% |
| 40 | 4.43 to 4.69 | 1.24 | 0.34 | 0.957 | Br 50% |
| 41 | 4.61 to 4.95 | 1.79 | 0.18 | 0.953 | Li 66% |
| 42 | 5.18 to 5.34 | 2.17 | 0.09 | 0.943 | Li 76% |
| 43 | 5.44 to 5.61 | 1.65 | 0.13 | 0.937 | Li 55% |
| 44 | 5.61 to 5.72 | 0.74 | 0.59 | 0.934 | Br 80% |
| 45 | 5.71 to 5.88 | 1.00 | 0.39 | 0.932 | Br 60% |
| 46 | 5.86 to 5.95 | 0.62 | 0.12 | 0.929 | Br 76% |
| 47 | 5.92 to 6.05 | 0.62 | 0.15 | 0.928 | Br 80% |
| 48 | 6.00 to 6.15 | 1.05 | 0.17 | 0.925 | Br 48% |
| 49 | 6.24 to 6.46 | 1.60 | 0.28 | 0.919 | Li 60% |
| 50 | 6.38 to 6.77 | 1.31 | 0.24 | 0.914 | Li 51% |
| 51 | 6.55 to 7.07 | 1.46 | 0.21 | 0.908 | Li 65% |
| 52 | 6.92 to 7.34 | 1.66 | 0.28 | 0.899 | Li 77% |
| 53 | 7.21 to 7.57 | 1.29 | 0.13 | 0.892 | Li 68% |
| 54 | 7.43 to 7.77 | 0.81 | 0.31 | 0.885 | Li 49% |
| 55 | 7.77 to 8.06 | 0.86 | 0.20 | 0.877 | Li 53% |
| 56 | 7.97 to 8.25 | 0.77 | 0.15 | 0.871 | Li 51% |
| 57 | 8.22 to 8.57 | 0.67 | 0.16 | 0.862 | Li 43% |
| 58 | 8.42 to 8.78 | 0.66 | 0.15 | 0.856 | Li 44% |
| 59 | 8.50 to 9.06 | 0.51 | 0.12 | 0.849 | Li 42% |
| 60 | 9.03 to 9.30 | 0.40 | 0.13 | 0.840 | Fe 48% |
| 61 | 9.12 to 9.43 | 0.30 | 0.06 | 0.834 | Fe 55% |
| 62 | 9.34 to 9.57 | 0.27 | 0.05 | 0.829 | Fe 54% |
| 63 | 9.54 to 9.81 | 0.29 | 0.05 | 0.822 | Fe 45% |

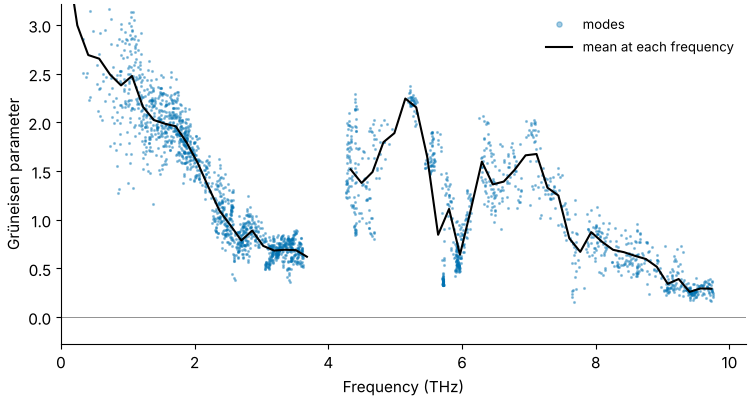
The volume Grüneisen parameters of 2,500 modes of S270 picked at random from the mesh, of which 12 lie outside the plot. A positive one softens as the crystal swells. Modes with a negative one hold 0.0% of the heat capacity at 300 K.

#### Expansion to first order

Warming at a fixed cell builds up a thermal pressure, positive in compression, whose slope with temperature is Σ c·γᵢ/V over the modes, where c is a mode's heat capacity. Letting the cell yield turns that into α = S·Σ c·γ/V. At 300 K, Cv = 2.8563 k per atom and V = 26.888 Å³ per atom, so Cv/V = 1.4666 MPa/K.

| Direction | γ, weighted by heat capacity | Thermal pressure's slope (MPa/K) | α (10⁻⁶/K) |
| --- | --- | --- | --- |
| xx | 1.012 | 1.484 | 41.86 |
| yy | 1.387 | 2.034 | 52.80 |
| zz | 1.464 | 2.148 | 38.47 |
| yz | −0.014 | −0.020 | 4.68 |
| xz | 0.002 | 0.003 | −37.72 |
| xy | −0.016 | −0.024 | 26.37 |

The first three add up to a volume coefficient of 133.1×10⁻⁶/K, and the shears are engineering strains. The tensor's principal values are 17.8, 49.7, 65.6×10⁻⁶/K. Zero-point motion alone swells the static cell by 1.01% in volume. The heat capacity at constant pressure adds T·V·α·C·α, which is 0.1468 k per atom at 300 K.

| T (K) | γ = αBV/Cv | α along a (10⁻⁶/K) | along b | along c | α volume | Volume over the static one (%) | Cp (J/(K mol of atoms)) |
| --- | --- | --- | --- | --- | --- | --- | --- |
| 30 | 1.801 | 21.62 | 18.89 | 15.27 | 53.29 | 1.079 | 6.406 |
| 40 | 1.646 | 26.44 | 24.57 | 20.38 | 68.32 | 1.140 | 9.000 |
| 50 | 1.552 | 29.79 | 28.86 | 24.60 | 79.72 | 1.214 | 11.159 |
| 75 | 1.418 | 34.82 | 36.15 | 32.42 | 99.17 | 1.440 | 15.261 |
| 100 | 1.344 | 37.47 | 40.57 | 37.39 | 110.96 | 1.704 | 18.098 |
| 125 | 1.299 | 39.01 | 43.34 | 40.54 | 118.35 | 1.991 | 20.067 |
| 150 | 1.270 | 39.96 | 45.14 | 42.60 | 123.15 | 2.293 | 21.455 |
| 200 | 1.237 | 41.03 | 47.20 | 44.94 | 128.65 | 2.925 | 23.213 |
| 250 | 1.220 | 41.56 | 48.27 | 46.16 | 131.50 | 3.576 | 24.261 |
| 300 | 1.210 | 41.87 | 48.88 | 46.85 | 133.14 | 4.238 | 24.969 |
| 350 | 1.204 | 42.06 | 49.26 | 47.29 | 134.16 | 4.906 | 25.497 |
| 400 | 1.200 | 42.18 | 49.51 | 47.58 | 134.83 | 5.579 | 25.923 |

Under 30 K the mesh is too coarse for the few modes that count. By 450 K the strain from warming has passed 1.7% in the mean or 3% in one direction, and a theory of first order gives no value.

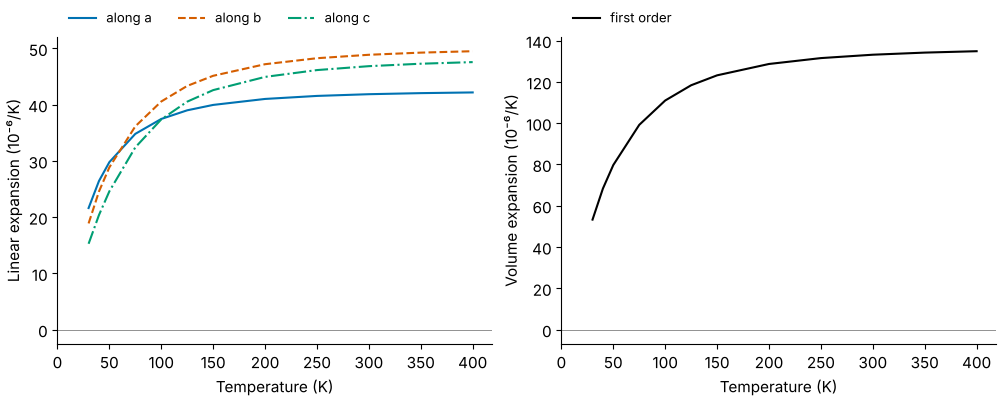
The coefficients of thermal expansion of S270, along the conventional cell's axes to first order (left) and of its volume (right). The first-order curves end before the strain from warming passes 1.7% in the mean or 3% in one direction.

#### The quasi-harmonic approximation over volume

At each of these volumes the cell's shape and the atoms were relaxed in the static potential, and the phonons were calculated again. Energies are in meV per atom, the static one being measured from the static minimum.

| Change (%) | Volume (Å³/atom) | Static energy | Static pressure (GPa) | Lowest mode (THz) | Mean (THz) | Phonons' free energy at 0 K | 300 K | 600 K | 900 K | In the fit |
| --- | --- | --- | --- | --- | --- | --- | --- | --- | --- | --- |
| −3.5 | 25.947 | 1.48 | 0.523 | 0.08 | 4.272 | 26.50 | −44.06 | −198.71 | −393.27 | yes |
| −2.0 | 26.350 | 0.47 | 0.286 | 0.07 | 4.212 | 26.13 | −45.49 | −201.51 | −397.45 | yes |
| −1.0 | 26.619 | 0.11 | 0.138 | 0.06 | 4.173 | 25.89 | −46.44 | −203.36 | −400.22 | yes |
| 0.0 | 26.888 | 0.00 | 0.000 | 0.04 | 4.137 | 25.66 | −47.37 | −205.20 | −402.95 | yes |
| 1.0 | 27.157 | 0.11 | −0.128 | 0.02 | 4.101 | 25.44 | −48.33 | −207.07 | −405.75 | yes |
| 2.0 | 27.426 | 0.43 | −0.247 | 0.04i | 4.067 | 25.23 | −49.23 | −208.82 | −408.37 | no |
| 3.5 | 27.829 | 1.25 | −0.408 | 0.06i | 4.020 | 24.94 | −50.54 | −211.39 | −412.21 | no |
| 5.0 | 28.232 | 2.46 | −0.551 | 0.07i | 3.978 | 24.68 | −51.77 | −213.81 | −415.83 | no |
| 7.0 | 28.770 | 4.60 | −0.716 | 0.08i | 3.925 | 24.35 | −53.36 | −216.92 | −420.47 | no |
| 9.5 | 29.442 | 7.97 | −0.882 | 0.09i | 3.860 | 23.95 | −55.50 | −221.13 | −426.75 | no |

Modes that are imaginary or under 0.1 THz are left out of the sums, and take their entropy with them. So the fit uses the longest run of volumes round the static one in which a real lowest mode keeps a third of its frequency, the share that is left out changes by under 0.05%, the cell relaxed, and the results lie on smooth curves.

Fewer than five volumes remain, or the least free energy lies outside them even at 0 K, so this route gives no value.

#### Error bars

The first-order calculation was repeated with a supercell of 105 atoms, a mesh of 8×8×4 and strains of ±1.0%. Its lowest mode is 0.15 THz. At 300 K the two runs give the following.

| Run | α along a (10⁻⁶/K) | along b | along c | α volume | γ = αBV/Cv | Static B (GPa) | Cp (J/(K mol of atoms)) | Entropy (J/(K mol of atoms)) |
| --- | --- | --- | --- | --- | --- | --- | --- | --- |
| Main | 41.87 | 48.88 | 46.85 | 133.14 | 1.21 | 13.33 | 24.97 | 41.43 |
| Repeated | 43.63 | 49.69 | 46.08 | 134.83 | 1.23 | 13.35 | 25.00 | 41.52 |

The potential was tested against r²SCAN+rVV10 (with parallel spins, and no U) in a cell of 21 atoms of S270, at rest and with every atom moved at random by about 0.06 Å along each axis, one way and then the opposite way. The part of the forces that changes sign is harmonic, and the part that keeps its sign is anharmonic.

| Part | DFT's rms force (eV/Å) | The potential's over DFT's, by least squares | Rms miss |
| --- | --- | --- | --- |
| Harmonic | 0.4242 | 1.02 | 4% |
| Anharmonic | 0.1101 | 0.99 | 4% |

Scaling each set of constants to match DFT gives a further row. The expansion goes as the cubic constants over the square of the harmonic ones, γ as their plain ratio, B as the harmonic ones, and the entropy as −1.5R times their logarithm.

| Value | Source | Arithmetic | Change |
| --- | --- | --- | --- |
| Volume expansion, first order (10⁻⁶/K) | supercell, mesh and strain | 134.83 − 133.14 | 1.69 |
| Volume expansion, first order (10⁻⁶/K) | the potential against DFT | 133.14 × (1.02²/0.99 − 1) | 6.78 |
| Grüneisen parameter, αBV/Cv | supercell, mesh and strain | 1.23 − 1.21 | 0.02 |
| Grüneisen parameter, αBV/Cv | the potential against DFT | 1.21 × (1.02/0.99 − 1) | 0.04 |
| Cp (J/(K mol of atoms)) | supercell, mesh and strain | 25.00 − 24.97 | 0.03 |
| Cp (J/(K mol of atoms)) | the expansion's bar | 2 × 6.99/133.14 × 1.22, which is Cp − Cv | 0.13 |
| Vibrational entropy (J/(K mol of atoms)) | supercell, mesh and strain | 41.52 − 41.43 | 0.09 |
| Vibrational entropy (J/(K mol of atoms)) | the potential against DFT | 1.5R × ln 1.02 | 0.25 |
| Static bulk modulus (GPa) | supercell, mesh and strain | 13.35 − 13.33 | 0.02 |
| Static bulk modulus (GPa) | the potential against DFT | 13.33 × (1/1.02 − 1) | −0.26 |

A value's bar is the root of the sum of the squares of its changes, and at least one in the last place that is printed.

### The polymorph's values

| At 300 K | Value | Error bar | The bar covers |
| --- | --- | --- | --- |
| Volume expansion, first order (10⁻⁶/K) | 133.1 | ±7.0 | supercell, mesh and strain; the potential against DFT |
| Grüneisen parameter, αBV/Cv | 1.21 | ±0.04 | supercell, mesh and strain; the potential against DFT |
| Cp (J/(K mol of atoms)) | 24.97 | ±0.13 | supercell, mesh and strain; the expansion's bar |
| Vibrational entropy (J/(K mol of atoms)) | 41.43 | ±0.27 | supercell, mesh and strain; the potential against DFT |
| Static bulk modulus (GPa) | 13.3 | ±0.3 | supercell, mesh and strain; the potential against DFT |
| Cp (J/(g K)) | 0.381 | ±0.002 | supercell, mesh and strain; the expansion's bar |
| Debye temperature of the hot limit, from the mean square frequency (K) | 304 | not calculated | nothing |

The linear expansion of S270 at 300 K, to first order and in 10⁻⁶/K, is:

| Run | Along a | Along b | Along c | Least principal value | Middle | Greatest |
| --- | --- | --- | --- | --- | --- | --- |
| Main | 41.9 | 48.9 | 46.9 | 17.8 | 49.7 | 65.6 |
| Repeated with other settings | 43.6 | 49.7 | 46.1 | 19.3 | 48.6 | 66.9 |

As a test, six supercells were drawn from the harmonic phonons' own distribution of displacements, with zero-point motion. This is the rms force that the harmonic constants miss in them, as a share of the whole, at the first of 100, 300 and 600 K where it passes 40%. A large share need not shift an element's mean frequency much.

| T (K) | All atoms of S270 | Li | Fe | Br | Sn |
| --- | --- | --- | --- | --- | --- |
| 300 | 38% | 60% | 31% | 39% | 24% |
| 600 | 63% | 83% | 37% | 62% | 32% |

No bar covers anharmonicity beyond the quasi-harmonic level or the functional's error. The test against DFT enters only as overall ratios of the forces in a fixed cell, and strains nothing, so the potential's error can be far over these bars, most of all in the bulk modulus. For S270 the route over volume gave too little to compare with, so the expansion's bar lacks the two theories' difference, which may be its largest part. The potential has no spins, so magnetic order, its heat capacity and its coupling to the lattice are left out. In S270 63% of the rms force at 600 K isn't harmonic, so its values at that temperature and above are rough. For Li in S270 60% of the rms force isn't harmonic at 300 K, so that element's motion is rough from there. No separate long-range electric term is added to the phonons, so the splitting of longitudinal from transverse optical modes is missing at Γ and rough near it. Values above room temperature assume that the phase survives.

## Thermal conductivity of the lattice of polymorph S270

The phonons here are calculated in the learned interatomic potential that was used for the structure search.

Phonons carry heat in two ways. Each mode travels as a particle until it is scattered, which gives κ = Σ c·v·v·τ/V from its heat capacity c, group velocity v and lifetime τ. Where branches lie closer together than their widths, heat also passes between them like a wave. That second part, the coherence, comes from the terms of the Green–Kubo formula that join two different branches at one wave vector, each weighted by a Lorentzian of their difference in frequency with the sum of their widths. It is negligible in simple crystals, but its share grows with temperature, and it can dominate in large or soft cells. Both need the modes' widths, and so the cubic part of the energy.

### Polymorph S270

The structure (21 atoms in the primitive cell) is at rest in the potential, and its harmonic constants come from a supercell of 252 atoms.

#### How anharmonic it is

Six supercells were drawn at each temperature from the harmonic phonons' own distribution of displacements, with zero-point motion and without modes under 0.3 THz. The measure is the rms of the force that the harmonic constants miss, over the rms of the whole force. Perturbation theory is taken here to be rough where that passes 0.4.

| T (K) | All atoms | Li | Fe | Br | Sn |
| --- | --- | --- | --- | --- | --- |
| 100 | 0.228 | 0.390 | 0.175 | 0.232 | 0.151 |
| 300 | 0.383 | 0.601 | 0.311 | 0.387 | 0.237 |
| 600 | 0.631 | 0.829 | 0.375 | 0.617 | 0.322 |

#### Third-order force constants

Each atom of the primitive cell was moved by ±0.03 Å along each axis, together with each atom within 6.78 Å of it, in a supercell of 126 atoms. That took 41,652 supercells. From the force F on a third atom, Φ = −[F(+,+) − F(+,−) − F(−,+) + F(−,−)]/(4h²), where h is the step. The constants were kept for the 33,459 ordered sets of three atoms, the first in the primitive cell, that all lie within that range of one another. They should not depend on the order of the three, and averaging over the orders changed them by 0.82%. They should also sum to zero over any one atom, since moving the whole crystal costs nothing. The cut-off breaks that rule slightly, and restoring it changed them by 0.56%.

#### Widths

A mode decays into two others, or merges with one, at a rate given by the golden rule, and its width is that rate over 2π. The sum runs over a mesh of 324 wave vectors, of which 163 are distinct, with tetrahedra for the conservation of energy. Natural isotopes add a width that doesn't depend on temperature. Widths here are full widths in THz, and a lifetime is τ = 1/(2π × width). These are the optical modes at Γ. The rule fails for a mode that is wider than its frequency, and overstates the isotopes' width in a flat branch. No separate long-range electric term is added to the phonons, so the splitting of longitudinal from transverse optical modes is missing at Γ and rough near it.

| Mode | THz | Width at 100 K | 300 K | 600 K | From isotopes | Lifetime at 300 K (ps) |
| --- | --- | --- | --- | --- | --- | --- |
| 4 | 0.84 | 0.0133 | 0.0463 | 0.0941 | 0.0000 | 3.44 |
| 5 | 1.07 | 0.0276 | 0.0952 | 0.1941 | 0.0001 | 1.67 |
| 6 | 1.09 | 0.0195 | 0.0815 | 0.1693 | 0.0001 | 1.95 |
| 7 | 1.21 | 0.0103 | 0.0367 | 0.0750 | 0.0001 | 4.32 |
| 8 | 1.40 | 0.0147 | 0.0551 | 0.1133 | 0.0004 | 2.87 |
| 9 | 1.45 | 0.0229 | 0.0844 | 0.1732 | 0.0002 | 1.88 |
| 10 | 1.54 | 0.0152 | 0.0573 | 0.1179 | 0.0004 | 2.76 |
| 11 | 1.71 | 0.0271 | 0.1091 | 0.2258 | 0.0004 | 1.45 |
| 12 | 1.74 | 0.0158 | 0.0554 | 0.1131 | 0.0003 | 2.86 |
| 13 | 1.83 | 0.0253 | 0.1051 | 0.2191 | 0.0003 | 1.51 |
| 14 | 1.89 | 0.0212 | 0.0741 | 0.1509 | 0.0006 | 2.13 |
| 15 | 1.93 | 0.0255 | 0.1060 | 0.2206 | 0.0005 | 1.50 |
| 16 | 1.96 | 0.0314 | 0.1216 | 0.2509 | 0.0006 | 1.30 |
| 17 | 2.06 | 0.0359 | 0.1411 | 0.2916 | 0.0006 | 1.12 |
| 18 | 2.10 | 0.0278 | 0.1099 | 0.2276 | 0.0002 | 1.45 |
| 19 | 2.21 | 0.0343 | 0.1219 | 0.2491 | 0.0007 | 1.30 |
| 20 | 2.34 | 0.0216 | 0.0736 | 0.1497 | 0.0008 | 2.14 |
| 21 | 2.40 | 0.0286 | 0.1118 | 0.2311 | 0.0004 | 1.42 |
| 22 | 2.42 | 0.0511 | 0.1731 | 0.3514 | 0.0010 | 0.914 |
| 23 | 2.49 | 0.0329 | 0.1178 | 0.2410 | 0.0008 | 1.34 |
| 24 | 2.55 | 0.0283 | 0.0981 | 0.1999 | 0.0017 | 1.59 |
| 25 | 2.62 | 0.0236 | 0.0766 | 0.1548 | 0.0006 | 2.06 |
| 26 | 2.72 | 0.0339 | 0.1227 | 0.2512 | 0.0009 | 1.29 |
| 27 | 2.82 | 0.0300 | 0.1014 | 0.2059 | 0.0011 | 1.55 |
| 28 | 2.87 | 0.0484 | 0.1611 | 0.3266 | 0.0017 | 0.978 |
| 29 | 3.00 | 0.0461 | 0.1517 | 0.3071 | 0.0005 | 1.05 |
| 30 | 3.06 | 0.0289 | 0.1014 | 0.2070 | 0.0015 | 1.55 |
| 31 | 3.09 | 0.0323 | 0.1066 | 0.2160 | 0.0009 | 1.48 |
| 32 | 3.26 | 0.0390 | 0.1276 | 0.2581 | 0.0041 | 1.21 |
| 33 | 3.28 | 0.0352 | 0.1155 | 0.2337 | 0.0005 | 1.37 |
| 34 | 3.39 | 0.0340 | 0.1200 | 0.2443 | 0.0054 | 1.27 |
| 35 | 3.45 | 0.0528 | 0.1684 | 0.3396 | 0.0067 | 0.909 |
| 36 | 3.55 | 0.0703 | 0.2311 | 0.4672 | 0.0058 | 0.672 |
| 37 | 3.59 | 0.0739 | 0.2448 | 0.4954 | 0.0057 | 0.635 |
| 38 | 4.33 | 0.2840 | 0.9354 | 1.8921 | 0.0331 | 0.164 |
| 39 | 4.41 | 0.0855 | 0.2904 | 0.5888 | 0.0109 | 0.528 |
| 40 | 4.46 | 0.1873 | 0.6376 | 1.2973 | 0.0205 | 0.242 |
| 41 | 4.60 | 0.2406 | 0.7796 | 1.5758 | 0.0091 | 0.202 |
| 42 | 5.21 | 0.5586 | 1.7099 | 3.4344 | 0.0951 | 0.0882 |
| 43 | 5.45 | 0.3145 | 1.0481 | 2.1226 | 0.0409 | 0.146 |
| 44 | 5.62 | 0.4455 | 1.5014 | 3.0444 | 0.0321 | 0.104 |
| 45 | 5.72 | 0.0200 | 0.0600 | 0.1202 | 0.1219 | 0.875 |
| 46 | 5.94 | 0.1785 | 0.5692 | 1.1478 | 0.0106 | 0.275 |
| 47 | 5.97 | 0.1119 | 0.3579 | 0.7223 | 0.0185 | 0.423 |
| 48 | 6.00 | 0.1435 | 0.4474 | 0.9002 | 0.0008 | 0.355 |
| 49 | 6.35 | 0.5132 | 1.6015 | 3.2221 | 0.0990 | 0.0936 |
| 50 | 6.53 | 0.3167 | 0.9933 | 1.9995 | 0.0133 | 0.158 |
| 51 | 6.88 | 0.5703 | 1.8311 | 3.6962 | 0.0285 | 0.0856 |
| 52 | 7.13 | 0.7402 | 2.1104 | 4.2030 | 0.0392 | 0.0740 |
| 53 | 7.24 | 0.5179 | 1.4611 | 2.9057 | 0.0181 | 0.108 |
| 54 | 7.50 | 0.6984 | 1.9269 | 3.8222 | 0.0312 | 0.0813 |
| 55 | 7.91 | 0.6307 | 1.8572 | 3.7135 | 0.0330 | 0.0842 |
| 56 | 8.15 | 0.3928 | 1.0526 | 2.0803 | 0.0205 | 0.148 |
| 57 | 8.27 | 0.5597 | 1.4470 | 2.8463 | 0.0131 | 0.109 |
| 58 | 8.53 | 0.2720 | 0.6972 | 1.3699 | 0.0233 | 0.221 |
| 59 | 8.57 | 0.7127 | 1.8934 | 3.7374 | 0.0193 | 0.0832 |
| 60 | 9.09 | 0.1919 | 0.4822 | 0.9446 | 0.0116 | 0.322 |
| 61 | 9.19 | 0.2112 | 0.5302 | 1.0384 | 0.0198 | 0.289 |
| 62 | 9.41 | 0.2233 | 0.5568 | 1.0894 | 0.0298 | 0.271 |
| 63 | 9.54 | 0.6907 | 1.6767 | 3.2704 | 0.0030 | 0.0948 |

Over the whole mesh at 300 K, with the branches numbered by frequency and the means weighted by heat capacity:

| Branch | Mean THz | Heat capacity (kJ/(m³ K)) | Mean speed (km/s) | Mean width (THz) | Particle conductivity (mW/(m K)) |
| --- | --- | --- | --- | --- | --- |
| 1 | 0.70 | 24.3 | 0.904 | 0.0361 | 66.9 |
| 2 | 0.82 | 24.3 | 0.983 | 0.0393 | 74.8 |
| 3 | 0.96 | 24.3 | 0.840 | 0.0479 | 52.7 |
| 4 | 1.07 | 24.4 | 0.650 | 0.0555 | 16.4 |
| 5 | 1.17 | 24.4 | 0.554 | 0.0590 | 12.0 |
| 6 | 1.25 | 24.4 | 0.397 | 0.0610 | 4.5 |
| 7 | 1.33 | 24.4 | 0.408 | 0.0550 | 5.6 |
| 8 | 1.42 | 24.3 | 0.364 | 0.0561 | 4.8 |
| 9 | 1.49 | 24.3 | 0.339 | 0.0609 | 3.4 |
| 10 | 1.55 | 24.3 | 0.284 | 0.0699 | 2.0 |
| 11 | 1.61 | 24.3 | 0.284 | 0.0806 | 1.7 |
| 12 | 1.67 | 24.3 | 0.285 | 0.0897 | 1.5 |
| 13 | 1.73 | 24.3 | 0.291 | 0.0944 | 1.5 |
| 14 | 1.79 | 24.3 | 0.257 | 0.0924 | 1.1 |
| 15 | 1.85 | 24.3 | 0.228 | 0.0905 | 0.9 |
| 16 | 1.90 | 24.3 | 0.228 | 0.0958 | 0.9 |
| 17 | 1.97 | 24.2 | 0.228 | 0.1059 | 0.8 |
| 18 | 2.05 | 24.2 | 0.214 | 0.0952 | 0.7 |
| 19 | 2.19 | 24.2 | 0.228 | 0.1131 | 0.7 |
| 20 | 2.31 | 24.2 | 0.186 | 0.1027 | 0.6 |
| 21 | 2.37 | 24.2 | 0.194 | 0.1234 | 0.5 |
| 22 | 2.44 | 24.1 | 0.183 | 0.1149 | 0.5 |
| 23 | 2.49 | 24.1 | 0.183 | 0.1075 | 0.5 |
| 24 | 2.55 | 24.1 | 0.168 | 0.1059 | 0.4 |
| 25 | 2.62 | 24.1 | 0.229 | 0.0940 | 0.9 |
| 26 | 2.70 | 24.1 | 0.242 | 0.1031 | 0.8 |
| 27 | 2.76 | 24.1 | 0.197 | 0.1071 | 0.6 |
| 28 | 2.82 | 24.0 | 0.234 | 0.1259 | 0.7 |
| 29 | 2.94 | 24.0 | 0.257 | 0.1261 | 0.8 |
| 30 | 3.09 | 24.0 | 0.246 | 0.1011 | 1.0 |
| 31 | 3.17 | 23.9 | 0.255 | 0.1206 | 0.9 |
| 32 | 3.25 | 23.9 | 0.183 | 0.1263 | 0.4 |
| 33 | 3.31 | 23.9 | 0.239 | 0.1478 | 0.7 |
| 34 | 3.39 | 23.9 | 0.151 | 0.1589 | 0.3 |
| 35 | 3.45 | 23.8 | 0.110 | 0.1717 | 0.1 |
| 36 | 3.51 | 23.8 | 0.130 | 0.1943 | 0.1 |
| 37 | 3.59 | 23.8 | 0.130 | 0.2454 | 0.1 |
| 38 | 4.30 | 23.5 | 0.174 | 0.7857 | 0.1 |
| 39 | 4.40 | 23.5 | 0.112 | 0.7652 | 0.0 |
| 40 | 4.56 | 23.4 | 0.376 | 0.6361 | 0.4 |
| 41 | 4.74 | 23.3 | 0.396 | 0.8846 | 0.3 |
| 42 | 5.26 | 23.1 | 0.233 | 1.9287 | 0.0 |
| 43 | 5.52 | 22.9 | 0.228 | 1.3560 | 0.1 |
| 44 | 5.70 | 22.8 | 0.123 | 0.4518 | 0.1 |
| 45 | 5.78 | 22.8 | 0.292 | 0.7223 | 0.2 |
| 46 | 5.92 | 22.7 | 0.110 | 0.5337 | 0.0 |
| 47 | 5.96 | 22.7 | 0.130 | 0.4600 | 0.1 |
| 48 | 6.08 | 22.6 | 0.245 | 0.9014 | 0.1 |
| 49 | 6.34 | 22.5 | 0.296 | 1.3813 | 0.1 |
| 50 | 6.51 | 22.4 | 0.520 | 1.1982 | 0.4 |
| 51 | 6.75 | 22.2 | 0.595 | 1.5445 | 0.4 |
| 52 | 7.11 | 22.0 | 0.626 | 1.9697 | 0.3 |
| 53 | 7.37 | 21.8 | 0.683 | 1.7956 | 0.4 |
| 54 | 7.63 | 21.6 | 0.511 | 1.6093 | 0.2 |
| 55 | 7.91 | 21.4 | 0.559 | 1.6878 | 0.3 |
| 56 | 8.09 | 21.3 | 0.469 | 1.6174 | 0.2 |
| 57 | 8.40 | 21.1 | 0.533 | 1.3905 | 0.3 |
| 58 | 8.61 | 20.9 | 0.448 | 1.3609 | 0.2 |
| 59 | 8.82 | 20.8 | 0.594 | 1.3215 | 0.3 |
| 60 | 9.14 | 20.5 | 0.400 | 0.8869 | 0.2 |
| 61 | 9.29 | 20.4 | 0.373 | 0.5856 | 0.3 |
| 62 | 9.46 | 20.3 | 0.288 | 0.6560 | 0.2 |
| 63 | 9.69 | 20.1 | 0.309 | 1.5137 | 0.1 |

The heat capacity comes to 1.47 MJ/(m³ K), and the last column to 0.268 W/(m K). The mean mode moves at 0.33 km/s and has a width of 0.51 THz, against a mean spacing between branches of 9.81/63 = 0.16 THz. Weighted by the particle conductivity, the median speed is 1.37 km/s, the median lifetime 6.7 ps and the median mean free path 9.3 nm.

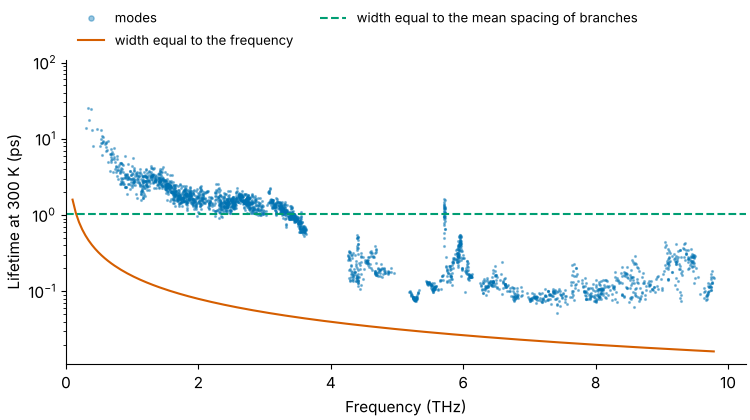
The lifetimes at 300 K of 2,500 modes of S270, picked at random from the mesh's distinct wave vectors. Modes below the dashed line overlap their neighbours, as do some above it where branches crowd. Below the solid line a mode would hardly oscillate, and none of those drawn lies there.

#### The conductivity

Conductivities are in W/(m K). x, y and z are the Cartesian axes in which the conventional cell's unit vectors are a = (1.000, 0.000, 0.000), b = (−0.142, 0.990, 0.000), c = (−0.208, −0.194, 0.959).

| T (K) | xx | yy | zz | yz | xz | xy | Mean as particles | Mean between branches | Mean in total | Width ÷ frequency, capped at 100%, mean by heat capacity |
| --- | --- | --- | --- | --- | --- | --- | --- | --- | --- | --- |
| 50 | 2.165 | 2.753 | 2.188 | −0.139 | 0.430 | −0.464 | 2.339 | 0.030 | 2.369 | 0.7% |
| 100 | 0.906 | 1.185 | 0.952 | −0.054 | 0.184 | −0.180 | 0.921 | 0.094 | 1.014 | 2.4% |
| 150 | 0.610 | 0.824 | 0.680 | −0.034 | 0.129 | −0.115 | 0.567 | 0.138 | 0.705 | 4.2% |
| 200 | 0.487 | 0.672 | 0.569 | −0.026 | 0.105 | −0.087 | 0.412 | 0.164 | 0.576 | 5.9% |
| 300 | 0.379 | 0.535 | 0.471 | −0.017 | 0.083 | −0.059 | 0.268 | 0.194 | 0.462 | 9.3% |
| 400 | 0.332 | 0.471 | 0.426 | −0.013 | 0.072 | −0.045 | 0.199 | 0.211 | 0.409 | 12.5% |
| 500 | 0.307 | 0.434 | 0.400 | −0.010 | 0.065 | −0.036 | 0.158 | 0.222 | 0.380 | 15.8% |
| 600 | 0.292 | 0.410 | 0.384 | −0.008 | 0.060 | −0.030 | 0.132 | 0.230 | 0.362 | 19.0% |
| 750 | 0.281 | 0.388 | 0.368 | −0.006 | 0.054 | −0.024 | 0.105 | 0.240 | 0.345 | 23.8% |
| 900 | 0.275 | 0.374 | 0.357 | −0.004 | 0.050 | −0.020 | 0.088 | 0.248 | 0.335 | 28.6% |

At 300 K the principal values are 0.321, 0.486 and 0.578, and the terms between branches give 42% of the mean. From 300 to 600 K the mean goes as T to the power −0.35, where particles with a classical heat capacity would give −1. The value at 50 K hangs on few modes, and is the least sure.

With the heat capacity C, the mean conductivity gives the diffusivity κ/C, which sets how fast a change of temperature spreads, and the effusivity √(κC), which sets how much heat a surface takes up.

| T (K) | κ (W/(m K)) | C (MJ/(m³ K)) | Diffusivity (mm²/s) | Effusivity (W √s/(m² K)) |
| --- | --- | --- | --- | --- |
| 100 | 1.01 | 1.10 | 0.922 | 1060 |
| 300 | 0.462 | 1.47 | 0.315 | 820 |
| 600 | 0.362 | 1.52 | 0.238 | 740 |

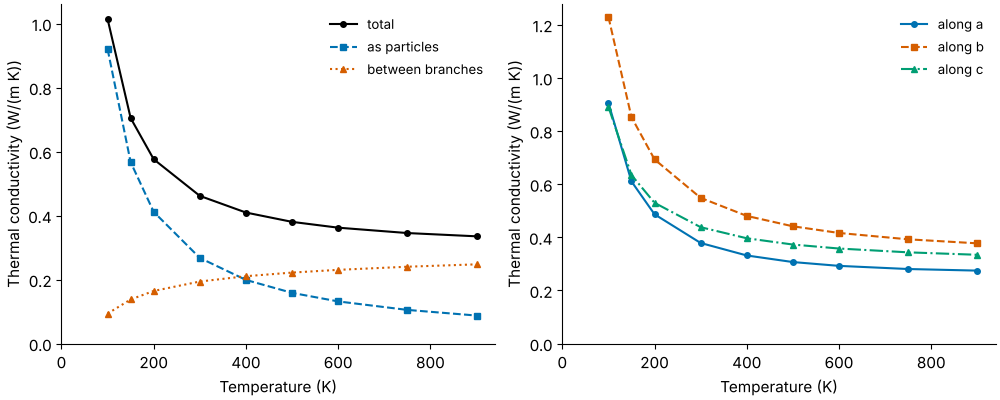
The lattice's thermal conductivity of S270, from the first run (on a mesh, with Lorentzian lines), as the mean over directions with its two parts (left), and in total along the conventional cell's axes (right).

#### Which phonons carry it

| Frequency (THz) | Particle conductivity at 300 K (mW/(m K)) |
| --- | --- |
| 0.00 to 0.49 | 79.4 |
| 0.49 to 0.98 | 119.3 |
| 0.98 to 1.47 | 40.1 |
| 1.47 to 1.96 | 12.1 |
| 1.96 to 2.45 | 3.2 |
| 2.45 to 2.94 | 4.3 |
| 2.94 to 3.44 | 3.7 |
| 3.44 to 3.93 | 0.3 |
| 3.93 to 4.42 | 0.1 |
| 4.42 to 4.91 | 0.6 |
| 4.91 to 5.40 | 0.0 |
| 5.40 to 5.89 | 0.3 |
| 5.89 to 6.38 | 0.3 |
| 6.38 to 6.87 | 0.7 |
| 6.87 to 7.36 | 0.5 |
| 7.36 to 7.85 | 0.5 |
| 7.85 to 8.34 | 0.5 |
| 8.34 to 8.83 | 0.6 |
| 8.83 to 9.32 | 0.6 |
| 9.32 to 9.81 | 0.3 |

| Mean free path up to (nm) | Share of the particle conductivity |
| --- | --- |
| 0.060 | 0.5% |
| 0.12 | 1.5% |
| 0.24 | 2.5% |
| 0.48 | 5.4% |
| 0.96 | 10.6% |
| 1.9 | 17.6% |
| 3.9 | 28.4% |
| 7.7 | 44.7% |
| 15 | 63.8% |
| 31 | 83.1% |

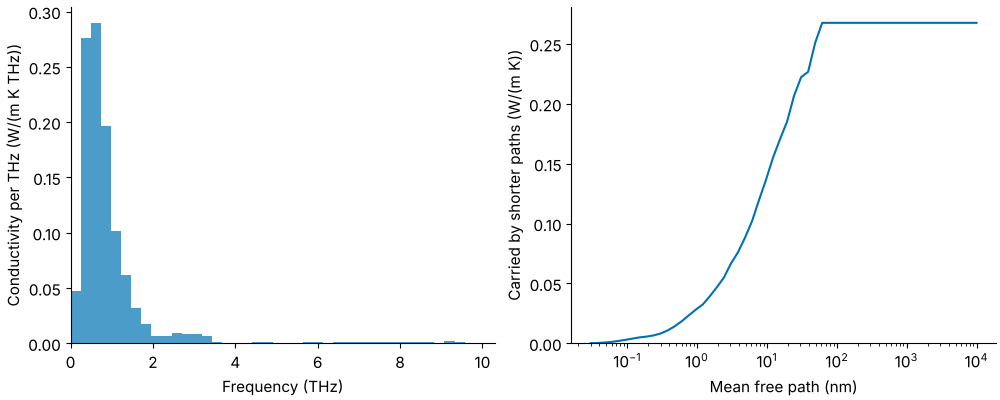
Which phonons of S270 carry the particle part of the conductivity at 300 K, by frequency (left) and accumulated over mean free path (right). Half of it comes from under 0.7 THz, and half from paths shorter than 9.3 nm.

Walls a distance L apart add a rate of about v/L to each mode. This is the mean conductivity with them, taking the terms between branches as unchanged, beside that of an isotopically pure crystal.

| T (K) | Large crystal | L = 10 nm | L = 30 nm | L = 100 nm | L = 1,000 nm | No isotopes |
| --- | --- | --- | --- | --- | --- | --- |
| 100 | 1.01 | 0.378 | 0.553 | 0.751 | 0.969 | 1.02 |
| 300 | 0.462 | 0.337 | 0.388 | 0.429 | 0.457 | 0.462 |
| 600 | 0.362 | 0.317 | 0.339 | 0.353 | 0.361 | 0.362 |

#### Convergence

At 300 K, as means over directions in W/(m K):

| Run | Wave vectors | Range of the constants (Å) | As particles | Between branches | Total |
| --- | --- | --- | --- | --- | --- |
| Main | 324 | 6.78 | 0.268 | 0.194 | 0.462 |
| Coarser mesh | 108 | 6.78 | 0.240 | 0.193 | 0.433 |
| Coarser mesh and shorter range | 108 | 5.54 | 0.229 | 0.194 | 0.423 |

The bar below also uses the test against r²SCAN+rVV10 that was made for the thermal expansion, in which the potential's harmonic forces were 1.02 times DFT's, and its anharmonic ones 0.99 times.

The runs' differences give an error bar on the mean at 300 K. Where the finer mesh gives more, what a mesh misses is taken to go as its spacing. The particle part goes as the harmonic constants to the power 3.5, over the square of the cubic ones, and the coherence roughly as the root of the harmonic ones. Scaling each set to match DFT's forces gives the last two rows.

| Source | Arithmetic | Change (W/(m K)) |
| --- | --- | --- |
| Mesh, carried on to an endless one | (0.462 − 0.433)/(∛(324/108) − 1) | 0.066 |
| Range of the constants | 0.423 − 0.433 | −0.010 |
| The potential against DFT, in the particle part | 0.268 × (0.99²/1.02^3.5 − 1) | −0.023 |
| The potential against DFT, in the coherence | 0.194 × (1/√1.02 − 1) | −0.002 |

The root of the sum of their squares is 0.071 W/(m K).

A finite mesh misses the longest sound waves, and relaxation times treat collisions that keep the crystal momentum as if they resisted the flow. Both tend to make the value too low, and leaving out four-phonon scattering and defects makes it too high.

### The polymorph's values

At 300 K the mean is 0.46 ± 0.07 W/(m K). That bar is the mean's alone, and covers the mesh and the range of the third-order constants, and the potential's difference from DFT. It doesn't cover the harmonic supercell's size, four-phonon scattering, the shift of frequencies with temperature or defects, which may matter more.

At 300 K S270 conducts 0.379, 0.548 and 0.438 W/(m K) along its conventional axes a, b and c. Half of its particle part comes from mean free paths under 9.3 nm, and grains of 30 nm would bring the mean down to 0.388 W/(m K).

In S270 the modes' widths at 300 K average 9% of their frequencies, counting none as over 100%, and modes wider than their frequency hold 0.0% of the heat capacity. The theory takes the widths to be small, so the value is far rougher than its bar. The potential has no spins, so magnetic order, its heat capacity and its coupling to the lattice are left out. In S270 63% of the rms force at 600 K isn't harmonic, so its values at that temperature and above are rough. For Li in S270 60% of the rms force isn't harmonic at 300 K, so that element's motion is rough from there. No separate long-range electric term is added to the phonons, so the splitting of longitudinal from transverse optical modes is missing at Γ and rough near it. The values are for a perfect crystal, and assume that the phase survives at each temperature.

The terms between branches here have Lorentzian lines, which overstate the pairs of modes that lie far apart in frequency. A rough test took the modes as damped oscillators instead, with 16 wave vectors, a small supercell and the widths found before. At 300 K it lowers the mean conductivity of S270 by 5%, or 7% in the worst direction. So the values with Lorentzians are probably too high by about that much, which their bars don't cover.

Further known sources of error: the Lorentzian lines, which overstate the terms between branches.

## Inelastic neutron scattering of polymorph S270

The phonons here are calculated in the learned interatomic potential that was used for the structure search.

A neutron that creates a phonon loses that phonon's energy, so the scattering at each momentum transfer Q maps the spectrum. For one mode of angular frequency ω and eigenvector e, the strength is |Σ b·exp(−Q·U·Q/2)·(Q·e)/√m|²·(n + 1)·ħ/(2ω). Σ runs over the primitive cell's N atoms, b is the natural element's coherent scattering length in pymatgen's table, U the atom's mean square displacement, m its mass and n the mode's occupation. The dynamical matrix is taken at Q with the atoms' positions in its phases, so e already holds the phase factor through which the atoms interfere. S(Q, E) is the sum of the strengths in an energy bin, averaged over the directions of Q, and divided by N and by the bin's width. Modes under 0.1 THz are left out.

### Polymorph S270

The phonons are the learned potential's, from a supercell of 252 atoms. In each of 40 shells of Q, 0.25 1/Å thick, 100 vectors were drawn at random. The table gives S(Q, E) in thousandths of fm² per meV and atom, averaged over ranges of Q in 1/Å. Empty rows are skipped. Below the optical modes the scattering comes from few of the vectors, and is the least sure. Warming fills the low modes, but its thermal factor also weakens every one-phonon line, so the warm spectrum can lie under the cold one at high energies.

| Energy (meV) | 20 K, Q 0 to 2 | 20 K, Q 2 to 4 | 20 K, Q 4 to 6 | 20 K, Q 6 to 8 | 20 K, Q 8 to 10 | 300 K, Q 2 to 10 |
| --- | --- | --- | --- | --- | --- | --- |
| 0.0 to 1.1 | 5.6 | 19.7 | 35.4 | 202.1 | 123.1 | 373.3 |
| 1.1 to 2.1 | 2.2 | 39.7 | 81.3 | 278.2 | 251.2 | 571.3 |
| 2.1 to 3.2 | 8.3 | 78.7 | 145.0 | 266.5 | 455.7 | 622.0 |
| 3.2 to 4.2 | 11.5 | 117.8 | 251.0 | 421.4 | 629.2 | 772.8 |
| 4.2 to 5.3 | 15.6 | 141.8 | 300.0 | 537.2 | 799.3 | 801.5 |
| 5.3 to 6.3 | 14.8 | 116.1 | 267.3 | 486.6 | 740.1 | 616.9 |
| 6.3 to 7.4 | 15.8 | 121.6 | 283.1 | 520.5 | 775.3 | 594.7 |
| 7.4 to 8.4 | 12.2 | 94.7 | 231.8 | 413.0 | 628.5 | 417.7 |
| 8.4 to 9.5 | 4.9 | 39.3 | 89.4 | 160.2 | 227.6 | 141.6 |
| 9.5 to 10.6 | 9.7 | 74.2 | 196.8 | 338.3 | 512.5 | 277.2 |
| 10.6 to 11.6 | 7.2 | 63.9 | 160.3 | 283.2 | 428.9 | 219.0 |
| 11.6 to 12.7 | 3.2 | 28.5 | 70.2 | 127.2 | 185.9 | 91.1 |
| 12.7 to 13.7 | 5.6 | 46.0 | 117.4 | 208.6 | 313.6 | 146.1 |
| 13.7 to 14.8 | 5.3 | 37.4 | 113.0 | 192.1 | 299.5 | 133.3 |
| 14.8 to 15.8 | 1.0 | 6.8 | 19.1 | 35.3 | 48.5 | 23.1 |
| 16.9 to 17.9 | 0.8 | 7.5 | 20.7 | 35.7 | 48.8 | 20.6 |
| 17.9 to 19.0 | 1.7 | 14.9 | 36.9 | 62.5 | 88.5 | 35.1 |
| 19.0 to 20.0 | 1.2 | 9.3 | 21.5 | 33.5 | 48.0 | 16.8 |
| 20.0 to 21.1 | 0.1 | 0.7 | 1.8 | 1.9 | 2.6 | 1.0 |
| 21.1 to 22.2 | 1.0 | 6.7 | 16.1 | 26.3 | 29.3 | 10.4 |
| 22.2 to 23.2 | 1.0 | 6.5 | 16.9 | 25.6 | 34.4 | 11.9 |
| 23.2 to 24.3 | 2.2 | 12.2 | 32.7 | 56.0 | 83.2 | 29.7 |
| 24.3 to 25.3 | 3.1 | 16.5 | 47.1 | 81.3 | 118.8 | 37.0 |
| 25.3 to 26.4 | 0.8 | 5.1 | 12.8 | 19.3 | 29.1 | 9.4 |
| 26.4 to 27.4 | 1.2 | 7.0 | 16.1 | 28.1 | 36.9 | 12.6 |
| 27.4 to 28.5 | 0.7 | 4.3 | 10.3 | 16.2 | 21.2 | 6.7 |
| 28.5 to 29.5 | 0.5 | 4.0 | 9.0 | 16.3 | 18.2 | 5.8 |
| 29.5 to 30.6 | 0.8 | 5.3 | 12.7 | 21.0 | 26.1 | 8.0 |
| 30.6 to 31.7 | 0.8 | 5.2 | 11.7 | 22.4 | 27.0 | 8.0 |
| 31.7 to 32.7 | 1.1 | 5.2 | 14.8 | 25.2 | 33.3 | 9.1 |
| 32.7 to 33.8 | 1.4 | 7.4 | 19.4 | 35.0 | 44.9 | 12.4 |
| 33.8 to 34.8 | 0.9 | 4.5 | 10.8 | 19.2 | 26.3 | 7.4 |
| 34.8 to 35.9 | 1.9 | 8.3 | 24.0 | 41.8 | 57.7 | 15.9 |
| 35.9 to 36.9 | 1.2 | 4.8 | 13.6 | 23.7 | 33.7 | 9.0 |
| 36.9 to 38.0 | 1.8 | 8.1 | 21.8 | 42.2 | 59.2 | 16.2 |
| 38.0 to 39.0 | 2.4 | 10.4 | 31.2 | 52.2 | 71.3 | 20.2 |
| 39.0 to 40.1 | 1.6 | 7.5 | 22.3 | 39.0 | 56.4 | 14.2 |
| 40.1 to 41.2 | 0.9 | 3.5 | 10.5 | 17.1 | 27.1 | 6.4 |

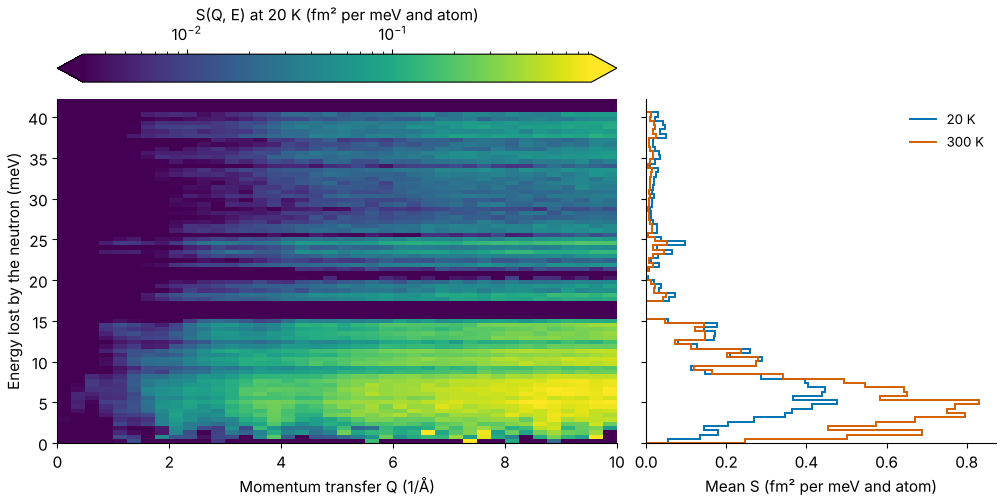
The coherent one-phonon scattering by a powder of S270 at 20 K (left, on a logarithmic scale), and its mean over Q from 2 to 10 1/Å at two temperatures (right). The speckle comes from sampling 100 vectors in each shell of Q.

These are the peaks of the mean spectrum at 20 K. A peak is a bin, 0.53 meV wide, that stands over three combined standard errors above the dip between it and any higher one. The search starts after the first bin that lies wholly above 0.1 THz, and at most the ten highest are listed.

| Energy (meV) | THz | S (fm² per meV and atom) | Standard error of S over ten batches of directions |
| --- | --- | --- | --- |
| 5.0 | 1.21 | 0.4752 | ±0.0092 |
| 6.6 | 1.59 | 0.4475 | ±0.0082 |
| 10.3 | 2.49 | 0.2880 | ±0.0045 |
| 11.3 | 2.74 | 0.2591 | ±0.0034 |
| 13.5 | 3.25 | 0.1727 | ±0.0034 |
| 14.5 | 3.51 | 0.1764 | ±0.0035 |
| 18.2 | 4.40 | 0.0707 | ±0.0018 |
| 23.5 | 5.68 | 0.0650 | ±0.0012 |
| 24.5 | 5.93 | 0.0957 | ±0.0015 |
| 37.7 | 9.12 | 0.0499 | ±0.0011 |

### Limits

As a test, six supercells were drawn from the harmonic phonons' own distribution of displacements, with zero-point motion. This is the rms force that the harmonic constants miss in them, as a share of the whole, at the first of 100, 300 and 600 K where it passes 40%. A large share need not shift an element's mean frequency much.

| T (K) | All atoms of S270 | Li | Fe | Br | Sn |
| --- | --- | --- | --- | --- | --- |
| 300 | 38% | 60% | 31% | 39% | 24% |
| 600 | 63% | 83% | 37% | 62% | 32% |

The bars cover the sampling alone. Incoherent scattering, absorption, scattering by several phonons and the modes' widths are left out, as is which Q and E an instrument can reach. In S270 63% of the rms force at 600 K isn't harmonic, so its values at that temperature and above are rough. For Li in S270 60% of the rms force isn't harmonic at 300 K, so that element's motion is rough from there. No separate long-range electric term is added to the phonons, so the splitting of longitudinal from transverse optical modes is missing at Γ and rough near it. The potential has no spins, and magnetic scattering is left out.

## Powder patterns and thermal motion of polymorph S270

DFT here is VASP in r²SCAN+rVV10.

The phonons here are calculated in the learned interatomic potential that was used for the structure search.

A powder pattern is how a laboratory would recognise the phase. The lines' places follow from the cell by Bragg's law, λ = 2d sin θ, and their strengths from the structure factor F = Σ f·exp(−2π² g·U·g)·exp(2πi g·r), summed over the atoms. Here g is the reciprocal vector of length 1/d, r an atom's place, U its tensor of mean square displacements, and f its scattering strength. For X-rays f starts at the atomic number and falls with sin θ/λ, and for neutrons it's a fixed length, which doesn't grow with the atomic number. Both come from standard tables for neutral, natural atoms. The wavelength is set to λ = 1.5406 Å (copper Kα₁) throughout.

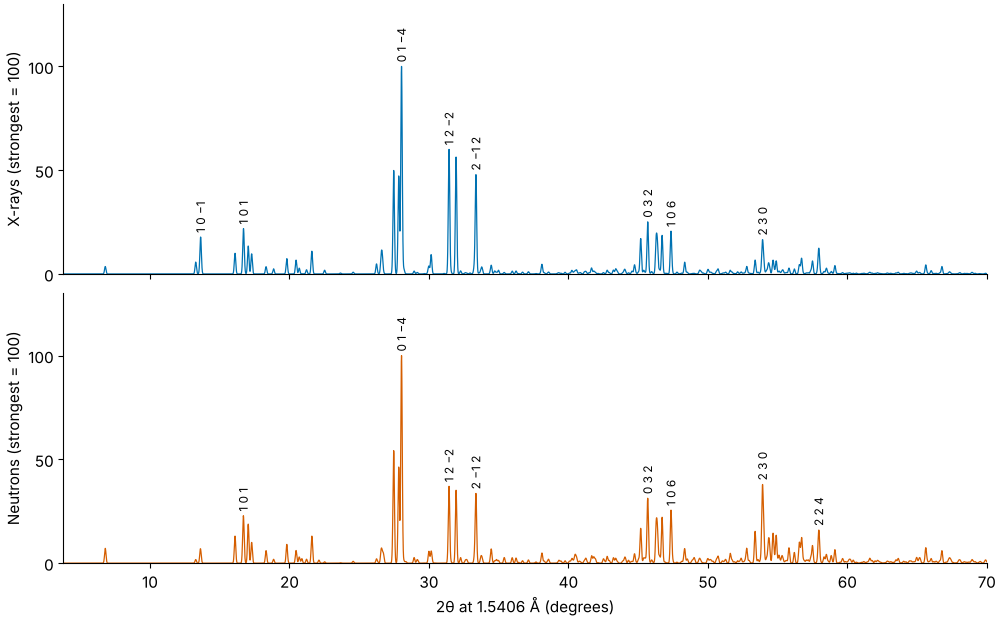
The calculated powder pattern of S270, for X-rays (top) and neutrons (bottom). Lines are given a full width of 0.12°, and some strong peaks are labelled, in the conventional cell of S270, by the reflection that adds the most at their top.

### Polymorph S270

DFT's static cell, in P1, has a = 6.678, b = 6.755 and c = 13.400 Å, with α = 99.4°, β = 102.0° and γ = 98.1°. The thermal strain comes from the learned potential's phonons in twelve strained cells. To first order it is the elastic compliance times Σ E·γ/V, where E is a mode's energy with its zero-point part, γ its Grüneisen tensor and V the volume. At 300 K that gives 1.30%, 1.56% and 1.51% along a, b and c. The cell then has a = 6.765, b = 6.861 and c = 13.602 Å, with α = 99.4°, β = 102.7° and γ = 97.7°, which is 4.3% larger in volume. The fractional coordinates are left as DFT's.

#### Thermal motion

An atom of mass m has U = Σ E·e·e*/(m·ω²), averaged over the mesh's wave vectors and summed over the branches, where E is a mode's energy with its zero-point part and e the atom's part of its eigenvector. These come from the learned potential's harmonic phonons, on a mesh of 12×12×6. A finite mesh misses a little of the longest waves' motion. At 300 K the distinct sites have the following, in Å², with B = 8π²U for the mean.

| Element and Wyckoff letter | x | y | z | Least U | Middle | Greatest | Mean U | B |
| --- | --- | --- | --- | --- | --- | --- | --- | --- |
| Li a | 0.7372 | 0.8781 | 0.6991 | 0.0303 | 0.0424 | 0.0791 | 0.0506 | 4.00 |
| Li a | 0.3356 | 0.1280 | 0.2804 | 0.0296 | 0.0483 | 0.0777 | 0.0519 | 4.10 |
| Li a | 0.8867 | 0.4305 | 0.8501 | 0.0293 | 0.0374 | 0.0535 | 0.0401 | 3.16 |
| Li a | 0.1915 | 0.5657 | 0.1331 | 0.0315 | 0.0318 | 0.0552 | 0.0395 | 3.12 |
| Fe a | 0.5431 | 0.7408 | 0.3762 | 0.0168 | 0.0215 | 0.0375 | 0.0253 | 2.00 |
| Fe a | 0.2633 | 0.2515 | 0.6196 | 0.0180 | 0.0213 | 0.0224 | 0.0206 | 1.62 |
| Br a | 0.1813 | 0.7654 | 0.3273 | 0.0243 | 0.0259 | 0.0287 | 0.0263 | 2.08 |
| Br a | 0.7038 | 0.0637 | 0.3660 | 0.0234 | 0.0262 | 0.0597 | 0.0364 | 2.88 |
| Br a | 0.9334 | 0.2356 | 0.6617 | 0.0215 | 0.0259 | 0.0315 | 0.0263 | 2.08 |
| Br a | 0.3536 | 0.9306 | 0.6140 | 0.0207 | 0.0292 | 0.0384 | 0.0294 | 2.32 |
| Br a | 0.7546 | 0.6587 | 0.5212 | 0.0187 | 0.0297 | 0.0371 | 0.0285 | 2.25 |
| Br a | 0.2345 | 0.3358 | 0.4561 | 0.0203 | 0.0290 | 0.0427 | 0.0307 | 2.42 |
| Br a | 0.0773 | 0.7843 | 0.8158 | 0.0151 | 0.0233 | 0.0277 | 0.0220 | 1.74 |
| Br a | 0.2370 | 0.3328 | 0.9544 | 0.0168 | 0.0229 | 0.0257 | 0.0218 | 1.72 |
| Br a | 0.8349 | 0.6638 | 0.0278 | 0.0168 | 0.0251 | 0.0255 | 0.0224 | 1.77 |
| Br a | 0.3822 | 0.9188 | 0.0920 | 0.0155 | 0.0258 | 0.0268 | 0.0227 | 1.79 |
| Br a | 0.6889 | 0.0787 | 0.8855 | 0.0156 | 0.0251 | 0.0260 | 0.0222 | 1.75 |
| Br a | 0.5083 | 0.5032 | 0.7461 | 0.0197 | 0.0261 | 0.0337 | 0.0265 | 2.09 |
| Br a | 0.9872 | 0.2100 | 0.1640 | 0.0151 | 0.0244 | 0.0280 | 0.0225 | 1.78 |
| Br a | 0.5629 | 0.4893 | 0.2346 | 0.0238 | 0.0263 | 0.0379 | 0.0293 | 2.31 |
| Sn a | 0.0348 | 0.9981 | 0.9903 | 0.0135 | 0.0146 | 0.0207 | 0.0163 | 1.28 |

| T (K) | Mean U of Li | Mean U of Fe | Mean U of Br | Mean U of Sn |
| --- | --- | --- | --- | --- |
| 0 | 0.0129 | 0.0027 | 0.0029 | 0.0016 |
| 100 | 0.0196 | 0.0082 | 0.0092 | 0.0057 |
| 200 | 0.0319 | 0.0155 | 0.0176 | 0.0109 |
| 300 | 0.0455 | 0.0229 | 0.0262 | 0.0163 |
| 400 | 0.0596 | 0.0304 | 0.0349 | 0.0216 |
| 600 | 0.0882 | 0.0455 | 0.0522 | 0.0324 |
| 900 | 0.1315 | 0.0682 | 0.0782 | 0.0485 |

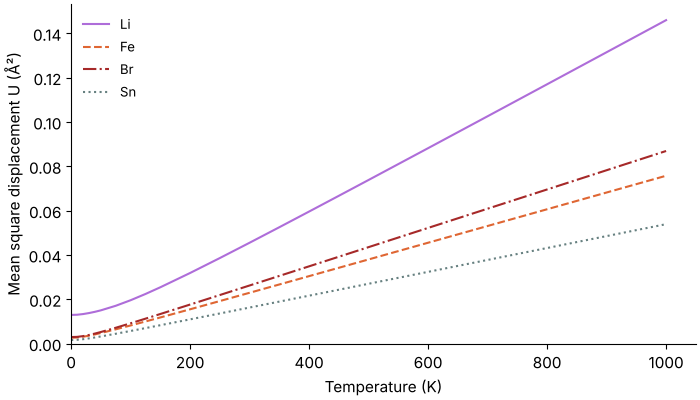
The harmonic mean square displacement along one direction in S270, averaged over directions and over each element's atoms. What remains at 0 K is zero-point motion.

#### The strongest X-ray line, worked through

For 1 2 −2, d = 2.8431 Å, so 2θ = 31.44° and sin θ/λ = 0.1759 per Å. Each element's sum is over its atoms in the calculated cell of 21, and holds their phases and thermal factors.

| Element | f (electrons) | Sum, real part | Imaginary part |
| --- | --- | --- | --- |
| Li | 1.81 | 3.248 | 1.217 |
| Fe | 20.89 | −1.064 | 0.765 |
| Br | 28.85 | 12.174 | 3.653 |
| Sn | 41.74 | 0.911 | 0.299 |

Adding f times each sum gives |F| = 397.0 electrons. The line's strength is |F|² times the number of equivalent reflections, 2, times the Lorentz and polarisation factor (1 + cos²2θ)/(sin²θ·cos θ) = 24.5. Neutrons have the same form without the factor 1 + cos²2θ.

#### Lines

From 2θ = 3.1° to 70°, 258 distinct reflections reach 1% of the strongest for X-rays or for neutrons. These are the 150 strongest. Reflections that overlap are listed apart.

| h k l | d (Å) | 2θ (°) | Equivalents | X-ray F (electrons) | X-ray strength (strongest = 100) | Neutron F (fm) | Neutron strength (strongest = 100) |
| --- | --- | --- | --- | --- | --- | --- | --- |
| 0 0 1 | 13.0037 | 6.79 | 2 | 20.2 | 6.0 | 7.8 | 13.0 |
| 0 1 0 | 6.6627 | 13.28 | 2 | 50.2 | 9.6 | 7.4 | 3.1 |
| 0 0 2 | 6.5019 | 13.61 | 2 | 45.2 | 7.4 | 11.2 | 6.7 |
| 1 0 0 | 6.4950 | 13.62 | 2 | 40.3 | 5.9 | 10.2 | 5.6 |
| 1 0 −1 | 6.4875 | 13.64 | 2 | 67.1 | 16.3 | 1.0 | 0.1 |
| 0 1 1 | 5.5022 | 16.10 | 2 | 80.6 | 16.7 | 24.7 | 23.7 |
| 1 0 1 | 5.3091 | 16.69 | 2 | 92.2 | 20.3 | 29.1 | 30.6 |
| 1 0 −2 | 5.2968 | 16.72 | 2 | 89.5 | 19.1 | 19.4 | 13.6 |
| 0 1 −2 | 5.1987 | 17.04 | 2 | 99.3 | 22.6 | 31.4 | 34.2 |
| 1 −1 0 | 5.1253 | 17.29 | 2 | 85.5 | 16.3 | 23.2 | 18.2 |
| −1 1 1 | 4.8386 | 18.32 | 2 | 54.6 | 5.9 | 19.1 | 11.0 |
| 1 −1 1 | 4.7010 | 18.86 | 2 | 47.1 | 4.1 | 10.9 | 3.4 |
| 1 1 −1 | 4.4784 | 19.81 | 2 | 85.8 | 12.3 | 25.2 | 16.4 |
| 0 0 3 | 4.3346 | 20.47 | 2 | 84.4 | 11.2 | 21.4 | 11.1 |
| 1 1 0 | 4.2876 | 20.70 | 2 | 55.3 | 4.7 | 15.1 | 5.4 |
| 0 1 2 | 4.2500 | 20.88 | 2 | 8.9 | 0.1 | 13.0 | 3.9 |
| 1 1 −2 | 4.1830 | 21.22 | 2 | 48.1 | 3.4 | 12.3 | 3.4 |
| 1 0 2 | 4.1142 | 21.58 | 2 | 37.4 | 2.0 | 10.1 | 2.2 |
| −1 1 2 | 4.1105 | 21.60 | 2 | 99.7 | 14.0 | 28.1 | 17.2 |
| 1 0 −3 | 4.1047 | 21.63 | 2 | 46.8 | 3.1 | 15.4 | 5.2 |
| 0 1 −3 | 4.0168 | 22.11 | 2 | 9.9 | 0.1 | 11.3 | 2.7 |
| 1 −1 2 | 3.9448 | 22.52 | 2 | 48.3 | 3.0 | 7.7 | 1.2 |
| 0 2 −1 | 3.3934 | 26.24 | 2 | 93.1 | 8.1 | 15.7 | 3.7 |
| 2 0 −1 | 3.3517 | 26.57 | 2 | 117.5 | 12.5 | 26.6 | 10.3 |
| 0 1 3 | 3.3422 | 26.65 | 2 | 120.4 | 13.1 | 21.3 | 6.6 |
| 0 2 0 | 3.3313 | 26.74 | 2 | 32.3 | 0.9 | 22.3 | 7.2 |
| 0 0 4 | 3.2509 | 27.41 | 2 | 23.8 | 0.5 | 15.6 | 3.4 |
| 2 0 −2 | 3.2437 | 27.47 | 2 | 308.4 | 80.5 | 81.8 | 92.0 |
| 1 −2 0 | 3.2028 | 27.83 | 2 | 309.9 | 79.1 | 79.2 | 84.1 |
| 0 1 −4 | 3.1817 | 28.02 | 2 | 332.5 | 89.8 | 86.9 | 100.0 |
| 1 1 2 | 3.1790 | 28.05 | 2 | 319.1 | 82.5 | 81.1 | 86.9 |
| 1 −2 1 | 3.1611 | 28.21 | 2 | 62.6 | 3.1 | 11.0 | 1.6 |
| 0 2 1 | 3.0831 | 28.94 | 2 | 55.3 | 2.3 | 19.9 | 4.9 |
| −1 2 1 | 3.0611 | 29.15 | 2 | 37.2 | 1.0 | 14.4 | 2.6 |
| 2 0 −3 | 2.9763 | 30.00 | 2 | 88.4 | 5.5 | 29.4 | 10.0 |
| 2 −1 1 | 2.9610 | 30.16 | 2 | 149.2 | 15.4 | 28.9 | 9.6 |
| 1 2 −2 | 2.8431 | 31.44 | 2 | 397.0 | 100.0 | 78.8 | 66.1 |
| −1 1 4 | 2.7993 | 31.94 | 2 | 386.8 | 91.7 | 76.8 | 61.0 |
| −1 2 2 | 2.7974 | 31.97 | 2 | 69.0 | 2.9 | 17.5 | 3.2 |
| 1 2 0 | 2.7720 | 32.27 | 2 | 64.4 | 2.5 | 21.9 | 4.9 |
| −2 1 3 | 2.7435 | 32.61 | 2 | 39.7 | 0.9 | 15.6 | 2.4 |
| 2 1 0 | 2.7351 | 32.72 | 2 | 31.4 | 0.6 | 16.9 | 2.8 |
| 1 −1 4 | 2.6942 | 33.23 | 2 | 65.0 | 2.4 | 8.9 | 0.8 |
| 1 2 −3 | 2.6895 | 33.29 | 2 | 96.1 | 5.2 | 25.6 | 6.3 |
| 2 −1 2 | 2.6829 | 33.37 | 2 | 374.7 | 78.3 | 78.1 | 58.2 |
| 1 0 4 | 2.6560 | 33.72 | 2 | 51.1 | 1.4 | 18.2 | 3.1 |
| 2 0 −4 | 2.6484 | 33.82 | 2 | 73.7 | 2.9 | 17.9 | 3.0 |
| 0 0 5 | 2.6007 | 34.46 | 2 | 62.5 | 2.0 | 23.3 | 4.9 |
| 0 2 −4 | 2.5993 | 34.48 | 2 | 94.2 | 4.6 | 28.2 | 7.2 |
| 1 1 −5 | 2.5821 | 34.71 | 2 | 68.6 | 2.4 | 15.1 | 2.0 |
| 1 2 1 | 2.5726 | 34.85 | 2 | 51.0 | 1.3 | 18.8 | 3.1 |
| 2 −2 0 | 2.5627 | 34.99 | 2 | 76.9 | 3.0 | 16.5 | 2.4 |
| −2 2 1 | 2.5347 | 35.38 | 2 | 42.5 | 0.9 | 16.3 | 2.3 |
| 2 1 1 | 2.5327 | 35.41 | 2 | 27.5 | 0.4 | 18.2 | 2.8 |
| −1 2 3 | 2.4947 | 35.97 | 2 | 66.8 | 2.1 | 23.0 | 4.4 |
| 2 1 −4 | 2.4764 | 36.25 | 2 | 71.3 | 2.4 | 23.4 | 4.5 |
| −2 2 2 | 2.4193 | 37.13 | 2 | 57.4 | 1.5 | 18.3 | 2.6 |
| −1 1 5 | 2.3598 | 38.10 | 2 | 135.0 | 7.6 | 34.1 | 8.7 |
| 1 1 4 | 2.2893 | 39.33 | 2 | 46.3 | 0.8 | 18.6 | 2.4 |
| 2 2 −2 | 2.2392 | 40.24 | 2 | 84.5 | 2.6 | 20.5 | 2.9 |
| 3 0 −1 | 2.2267 | 40.48 | 2 | 63.0 | 1.4 | 24.9 | 4.2 |
| 2 2 −1 | 2.2217 | 40.57 | 2 | 52.0 | 1.0 | 18.3 | 2.2 |
| −3 1 2 | 2.1871 | 41.24 | 2 | 72.1 | 1.8 | 24.3 | 3.8 |
| 2 −2 3 | 2.1662 | 41.66 | 2 | 78.9 | 2.1 | 24.8 | 3.9 |
| 0 3 −3 | 2.1584 | 41.82 | 2 | 80.7 | 2.2 | 28.4 | 5.1 |
| −1 3 1 | 2.1527 | 41.93 | 2 | 59.8 | 1.2 | 23.8 | 3.6 |
| 0 2 4 | 2.1250 | 42.51 | 2 | 57.0 | 1.1 | 24.2 | 3.6 |
| 2 −1 4 | 2.1122 | 42.78 | 2 | 97.1 | 3.0 | 31.2 | 5.9 |
| −3 1 3 | 2.1052 | 42.93 | 2 | 60.0 | 1.2 | 19.8 | 2.4 |
| 1 −2 5 | 2.0910 | 43.23 | 2 | 49.2 | 0.8 | 21.9 | 2.9 |
| 3 −1 1 | 2.0839 | 43.39 | 2 | 113.8 | 4.0 | 26.5 | 4.2 |
| 1 −3 3 | 2.0786 | 43.50 | 2 | 84.5 | 2.2 | 15.1 | 1.3 |
| 3 1 −2 | 2.0426 | 44.31 | 2 | 56.8 | 1.0 | 21.0 | 2.5 |
| 0 3 −4 | 2.0316 | 44.56 | 2 | 87.2 | 2.2 | 14.6 | 1.2 |
| 3 1 −1 | 2.0240 | 44.74 | 2 | 156.5 | 7.1 | 37.4 | 7.9 |
| 3 1 −3 | 2.0118 | 45.03 | 2 | 72.8 | 1.5 | 25.1 | 3.5 |
| 2 1 −6 | 2.0051 | 45.18 | 2 | 315.6 | 28.4 | 73.4 | 29.8 |
| 1 3 0 | 1.9963 | 45.40 | 2 | 100.6 | 2.9 | 27.5 | 4.2 |
| −3 2 1 | 1.9921 | 45.50 | 2 | 51.8 | 0.8 | 23.2 | 2.9 |
| 0 3 2 | 1.9844 | 45.68 | 2 | 374.9 | 39.1 | 97.0 | 51.0 |
| 3 −2 0 | 1.9824 | 45.73 | 2 | 117.9 | 3.9 | 37.8 | 7.7 |
| 2 −2 4 | 1.9724 | 45.98 | 2 | 73.6 | 1.5 | 21.5 | 2.5 |
| 3 1 0 | 1.9598 | 46.29 | 2 | 307.7 | 25.6 | 75.1 | 29.9 |
| −3 2 2 | 1.9562 | 46.38 | 2 | 283.4 | 21.6 | 68.5 | 24.8 |
| 0 1 6 | 1.9501 | 46.53 | 2 | 109.6 | 3.2 | 34.8 | 6.4 |
| 1 −3 4 | 1.9428 | 46.72 | 2 | 343.4 | 31.2 | 87.7 | 40.2 |
| 1 0 6 | 1.9183 | 47.35 | 2 | 352.4 | 31.8 | 90.2 | 41.5 |
| 3 0 2 | 1.9169 | 47.39 | 2 | 89.0 | 2.0 | 28.1 | 4.0 |
| 1 0 −7 | 1.9158 | 47.42 | 2 | 90.3 | 2.1 | 26.8 | 3.7 |
| −3 2 3 | 1.8814 | 48.34 | 2 | 196.3 | 9.4 | 48.5 | 11.6 |
| 2 −1 5 | 1.8748 | 48.52 | 2 | 69.6 | 1.2 | 25.3 | 3.1 |
| 3 1 1 | 1.8619 | 48.88 | 2 | 41.0 | 0.4 | 21.9 | 2.3 |
| 0 0 7 | 1.8577 | 49.00 | 2 | 45.3 | 0.5 | 27.9 | 3.7 |
| −3 1 5 | 1.8434 | 49.40 | 2 | 102.5 | 2.4 | 25.9 | 3.2 |
| 1 3 −5 | 1.8238 | 49.97 | 2 | 70.0 | 1.1 | 22.3 | 2.3 |
| 2 0 5 | 1.8219 | 50.02 | 2 | 115.2 | 3.0 | 22.6 | 2.4 |
| 2 0 −7 | 1.8180 | 50.14 | 2 | 62.3 | 0.9 | 22.4 | 2.3 |
| 3 −1 3 | 1.8150 | 50.23 | 2 | 73.6 | 1.2 | 22.4 | 2.3 |
| −2 3 3 | 1.8020 | 50.61 | 2 | 97.1 | 2.1 | 26.8 | 3.3 |
| 2 1 −7 | 1.7981 | 50.73 | 2 | 134.1 | 3.9 | 36.3 | 6.0 |
| 3 0 3 | 1.7697 | 51.61 | 2 | 101.3 | 2.2 | 41.2 | 7.5 |
| 3 0 −6 | 1.7656 | 51.73 | 2 | 84.1 | 1.5 | 24.8 | 2.7 |
| 3 1 2 | 1.7451 | 52.39 | 2 | 85.2 | 1.5 | 29.9 | 3.9 |
| 3 −2 3 | 1.7332 | 52.77 | 2 | 91.3 | 1.7 | 33.2 | 4.7 |
| 0 3 −6 | 1.7329 | 52.78 | 2 | 135.0 | 3.7 | 42.0 | 7.5 |
| 2 −3 4 | 1.7278 | 52.95 | 2 | 57.8 | 0.7 | 23.6 | 2.4 |
| 3 2 −4 | 1.7149 | 53.38 | 2 | 211.9 | 8.8 | 74.4 | 23.1 |
| 3 1 −6 | 1.7143 | 53.40 | 2 | 108.1 | 2.3 | 32.1 | 4.3 |
| 3 −3 0 | 1.7084 | 53.60 | 2 | 85.6 | 1.4 | 27.2 | 3.1 |
| 1 3 −6 | 1.6999 | 53.89 | 2 | 231.2 | 10.2 | 78.1 | 25.1 |
| −3 1 6 | 1.6992 | 53.92 | 2 | 194.5 | 7.2 | 70.3 | 20.3 |
| 2 3 0 | 1.6987 | 53.93 | 2 | 223.1 | 9.5 | 73.3 | 22.1 |
| 0 4 −2 | 1.6967 | 54.00 | 2 | 220.5 | 9.2 | 70.8 | 20.5 |
| −2 2 6 | 1.6904 | 54.22 | 2 | 72.0 | 1.0 | 25.5 | 2.6 |
| −2 3 4 | 1.6869 | 54.34 | 2 | 189.9 | 6.8 | 63.6 | 16.4 |
| 3 −3 1 | 1.6847 | 54.42 | 2 | 127.9 | 3.1 | 50.2 | 10.2 |
| 3 2 0 | 1.6845 | 54.43 | 2 | 75.5 | 1.1 | 26.5 | 2.8 |
| 1 0 −8 | 1.6776 | 54.67 | 2 | 225.2 | 9.4 | 76.7 | 23.7 |
| −4 1 1 | 1.6755 | 54.74 | 2 | 100.7 | 1.9 | 28.8 | 3.3 |
| 0 2 6 | 1.6711 | 54.90 | 2 | 226.0 | 9.4 | 74.2 | 22.0 |
| 0 4 0 | 1.6657 | 55.09 | 2 | 90.4 | 1.5 | 34.0 | 4.6 |
| 1 3 3 | 1.6596 | 55.31 | 2 | 67.6 | 0.8 | 27.3 | 2.9 |
| 2 1 5 | 1.6596 | 55.31 | 2 | 76.7 | 1.1 | 26.1 | 2.7 |
| 1 −2 7 | 1.6575 | 55.39 | 2 | 113.3 | 2.3 | 24.5 | 2.4 |
| 4 −1 0 | 1.6459 | 55.81 | 2 | 160.3 | 4.5 | 58.2 | 13.2 |
| 3 −3 2 | 1.6354 | 56.20 | 2 | 152.6 | 4.0 | 49.4 | 9.4 |
| 3 0 4 | 1.6259 | 56.56 | 2 | 174.0 | 5.2 | 56.3 | 12.1 |
| 0 0 8 | 1.6255 | 56.57 | 2 | 83.9 | 1.2 | 27.7 | 2.9 |
| 4 0 0 | 1.6237 | 56.64 | 2 | 79.4 | 1.1 | 27.7 | 2.9 |
| 4 0 −4 | 1.6219 | 56.71 | 2 | 185.4 | 5.8 | 37.7 | 5.4 |
| 2 −2 6 | 1.6214 | 56.73 | 2 | 188.8 | 6.1 | 63.4 | 15.2 |
| −3 3 3 | 1.6129 | 57.06 | 2 | 64.1 | 0.7 | 26.1 | 2.6 |
| 2 −3 5 | 1.6092 | 57.20 | 2 | 74.9 | 0.9 | 27.1 | 2.8 |
| 1 2 −8 | 1.6048 | 57.37 | 2 | 109.6 | 2.0 | 30.2 | 3.4 |
| 2 −4 0 | 1.6014 | 57.50 | 2 | 249.5 | 10.3 | 62.8 | 14.7 |
| 0 2 −8 | 1.5908 | 57.92 | 2 | 251.5 | 10.3 | 56.5 | 11.7 |
| 2 2 4 | 1.5895 | 57.97 | 2 | 278.2 | 12.5 | 70.7 | 18.3 |
| 2 −4 2 | 1.5805 | 58.34 | 2 | 89.7 | 1.3 | 30.0 | 3.3 |
| 4 1 −2 | 1.5771 | 58.48 | 2 | 102.9 | 1.7 | 31.9 | 3.7 |
| −2 4 1 | 1.5762 | 58.51 | 2 | 141.6 | 3.2 | 34.6 | 4.3 |
| −2 3 5 | 1.5681 | 58.84 | 2 | 92.3 | 1.3 | 35.8 | 4.6 |
| 4 0 −5 | 1.5618 | 59.10 | 2 | 187.2 | 5.4 | 52.4 | 9.8 |
| 1 −1 8 | 1.5309 | 60.42 | 2 | 63.0 | 0.6 | 25.7 | 2.3 |
| 2 0 7 | 1.4639 | 63.50 | 2 | 68.8 | 0.6 | 26.7 | 2.3 |
| 3 2 3 | 1.4345 | 64.96 | 2 | 109.3 | 1.5 | 31.3 | 3.0 |
| −4 3 2 | 1.4309 | 65.14 | 2 | 79.7 | 0.8 | 29.8 | 2.7 |
| 1 −4 6 | 1.4295 | 65.21 | 2 | 70.3 | 0.6 | 27.9 | 2.4 |
| 2 4 −4 | 1.4215 | 65.62 | 2 | 242.0 | 7.2 | 65.8 | 13.2 |
| 4 −2 3 | 1.4141 | 66.01 | 2 | 147.0 | 2.6 | 36.1 | 4.0 |
| −2 2 8 | 1.3997 | 66.78 | 2 | 223.0 | 5.9 | 59.8 | 10.7 |

### Limits

As a test, six supercells were drawn from the harmonic phonons' own distribution of displacements, with zero-point motion. This is the rms force that the harmonic constants miss in them, as a share of the whole, at the first of 100, 300 and 600 K where it passes 40%. A large share need not shift an element's mean frequency much.

| T (K) | All atoms of S270 | Li | Fe | Br | Sn |
| --- | --- | --- | --- | --- | --- |
| 300 | 38% | 60% | 31% | 39% | 24% |
| 600 | 63% | 83% | 37% | 62% | 32% |

Texture, absorption, anomalous scattering and diffuse scattering are left out. The neutron pattern is the nuclei's alone, with no magnetic lines. In S270 63% of the rms force at 600 K isn't harmonic, so its values at that temperature and above are rough. For Li in S270 60% of the rms force isn't harmonic at 300 K, so that element's motion is rough from there. No separate long-range electric term is added to the phonons, so the splitting of longitudinal from transverse optical modes is missing at Γ and rough near it. Fluorescence from Fe would raise the background at this wavelength (copper Kα₁).

## Local structure and the atoms' vibrations of polymorph S270

The phonons here are calculated in the learned interatomic potential that was used for the structure search.

Total scattering and X-ray absorption fine structure see distances between atoms, blurred by vibration. Neighbours tend to move together, so the blur is less than their separate motions would give. For two atoms joined by the unit vector d, the mean square relative displacement is σ² = d·U₁·d + d·U₂·d − 2⟨(d·u₁)(d·u₂)⟩, where U is an atom's own mean square displacement and the last term is summed over all the phonons with their phases.

### Polymorph S270

The phonons are the learned potential's, from a supercell of 252 atoms and a mesh of 12×12×6 wave vectors. Distances are those of its static structure, with no thermal expansion.

#### Near contacts

Each row is a set of contacts that symmetry makes equal, in the first shell of its two elements. Two elements are listed if their shortest distance is within 1.25 times the larger of their nearest-neighbour distances. A shell ends at the widest gap in their distances that begins within 1.35 times the shortest. σ² is in Å². The last column is the share of the two atoms' separate motion at 300 K that their moving together removes.

| Pair | Length (Å) | In the primitive cell | σ² at 20 K | σ² at 100 K | σ² at 200 K | σ² at 300 K | σ² at 450 K | σ² at 600 K | Correlation |
| --- | --- | --- | --- | --- | --- | --- | --- | --- | --- |
| Li–Br | 2.597 | 1 | 0.0102 | 0.0117 | 0.0162 | 0.0218 | 0.0311 | 0.0406 | 68% |
| Li–Br | 2.613 | 1 | 0.0111 | 0.0126 | 0.0176 | 0.0239 | 0.0341 | 0.0447 | 63% |
| Li–Br | 2.658 | 1 | 0.0117 | 0.0138 | 0.0199 | 0.0274 | 0.0393 | 0.0516 | 58% |
| Li–Br | 2.675 | 1 | 0.0125 | 0.0146 | 0.0214 | 0.0296 | 0.0427 | 0.0561 | 54% |
| Li–Br | 2.678 | 1 | 0.0109 | 0.0136 | 0.0199 | 0.0275 | 0.0396 | 0.0520 | 52% |
| Li–Br | 2.683 | 1 | 0.0118 | 0.0142 | 0.0208 | 0.0288 | 0.0415 | 0.0546 | 52% |
| Li–Br | 2.689 | 1 | 0.0119 | 0.0144 | 0.0211 | 0.0292 | 0.0421 | 0.0553 | 52% |
| Li–Br | 2.703 | 1 | 0.0122 | 0.0148 | 0.0220 | 0.0306 | 0.0442 | 0.0581 | 50% |
| Li–Br | 2.707 | 1 | 0.0156 | 0.0194 | 0.0305 | 0.0433 | 0.0632 | 0.0834 | 51% |
| Li–Br | 2.710 | 1 | 0.0172 | 0.0223 | 0.0360 | 0.0514 | 0.0754 | 0.0997 | 52% |
| Li–Br | 2.713 | 1 | 0.0130 | 0.0162 | 0.0245 | 0.0343 | 0.0497 | 0.0654 | 48% |
| Li–Br | 2.716 | 1 | 0.0128 | 0.0156 | 0.0233 | 0.0325 | 0.0471 | 0.0620 | 48% |
| Li–Br | 2.718 | 1 | 0.0136 | 0.0169 | 0.0257 | 0.0361 | 0.0524 | 0.0690 | 45% |
| Li–Br | 2.719 | 1 | 0.0133 | 0.0165 | 0.0252 | 0.0353 | 0.0513 | 0.0676 | 44% |
| Li–Br | 2.720 | 1 | 0.0129 | 0.0158 | 0.0238 | 0.0333 | 0.0482 | 0.0635 | 50% |
| Li–Br | 2.722 | 1 | 0.0132 | 0.0162 | 0.0244 | 0.0341 | 0.0495 | 0.0652 | 46% |
| Li–Br | 2.726 | 1 | 0.0129 | 0.0160 | 0.0242 | 0.0339 | 0.0491 | 0.0647 | 47% |
| Li–Br | 2.732 | 1 | 0.0137 | 0.0172 | 0.0264 | 0.0371 | 0.0540 | 0.0712 | 45% |
| Li–Br | 2.738 | 1 | 0.0127 | 0.0166 | 0.0256 | 0.0359 | 0.0522 | 0.0687 | 43% |
| Li–Br | 2.759 | 1 | 0.0138 | 0.0179 | 0.0279 | 0.0393 | 0.0573 | 0.0755 | 39% |
| Li–Br | 2.774 | 1 | 0.0167 | 0.0226 | 0.0367 | 0.0526 | 0.0771 | 0.1020 | 38% |
| Li–Br | 2.797 | 1 | 0.0173 | 0.0244 | 0.0403 | 0.0579 | 0.0851 | 0.1127 | 37% |
| Li–Br | 2.907 | 1 | 0.0202 | 0.0346 | 0.0606 | 0.0883 | 0.1308 | 0.1736 | 13% |
| Li–Br | 3.013 | 1 | 0.0221 | 0.0391 | 0.0696 | 0.1019 | 0.1511 | 0.2007 | 5% |
| Fe–Br | 2.325 | 1 | 0.0018 | 0.0019 | 0.0024 | 0.0031 | 0.0044 | 0.0057 | 94% |
| Fe–Br | 2.325 | 1 | 0.0018 | 0.0019 | 0.0024 | 0.0031 | 0.0044 | 0.0057 | 93% |
| Fe–Br | 2.326 | 1 | 0.0018 | 0.0019 | 0.0025 | 0.0033 | 0.0046 | 0.0060 | 92% |
| Fe–Br | 2.344 | 1 | 0.0018 | 0.0020 | 0.0025 | 0.0034 | 0.0047 | 0.0061 | 91% |
| Fe–Br | 2.354 | 1 | 0.0019 | 0.0021 | 0.0028 | 0.0037 | 0.0052 | 0.0067 | 91% |
| Fe–Br | 2.370 | 1 | 0.0020 | 0.0022 | 0.0029 | 0.0039 | 0.0055 | 0.0072 | 92% |
| Fe–Br | 2.383 | 1 | 0.0020 | 0.0022 | 0.0029 | 0.0039 | 0.0056 | 0.0073 | 91% |
| Fe–Br | 2.406 | 1 | 0.0021 | 0.0024 | 0.0033 | 0.0045 | 0.0064 | 0.0083 | 91% |
| Sn–Br | 2.580 | 1 | 0.0018 | 0.0020 | 0.0030 | 0.0042 | 0.0061 | 0.0080 | 87% |
| Sn–Br | 2.590 | 1 | 0.0018 | 0.0021 | 0.0031 | 0.0044 | 0.0063 | 0.0083 | 86% |
| Sn–Br | 2.600 | 1 | 0.0018 | 0.0022 | 0.0032 | 0.0045 | 0.0065 | 0.0086 | 85% |
| Sn–Br | 2.601 | 1 | 0.0018 | 0.0022 | 0.0032 | 0.0045 | 0.0066 | 0.0086 | 85% |
| Sn–Br | 2.604 | 1 | 0.0019 | 0.0022 | 0.0033 | 0.0047 | 0.0068 | 0.0089 | 86% |
| Sn–Br | 2.605 | 1 | 0.0019 | 0.0022 | 0.0033 | 0.0047 | 0.0068 | 0.0090 | 86% |

Where a shell is narrow, a measurement sees its thermal σ² and the static variance of its lengths added together. By kind, and split at any gap of over 0.2 Å, these are:

| Pair | Contacts in the primitive cell | Mean length (Å) | Static variance (Å²) | Thermal σ² at 20 K (Å²) | At 300 K | Range of lengths (Å) | Range of σ² at 300 K |
| --- | --- | --- | --- | --- | --- | --- | --- |
| Li–Br | 24 | 2.728 | 0.0070 | 0.0139 | 0.0403 | 2.597 to 3.013 | 0.0218 to 0.1019 |
| Fe–Br | 8 | 2.354 | 0.0008 | 0.0019 | 0.0036 | 2.325 to 2.406 | 0.0031 to 0.0045 |
| Sn–Br | 6 | 2.597 | 0.0001 | 0.0018 | 0.0045 | 2.580 to 2.605 | 0.0042 to 0.0047 |

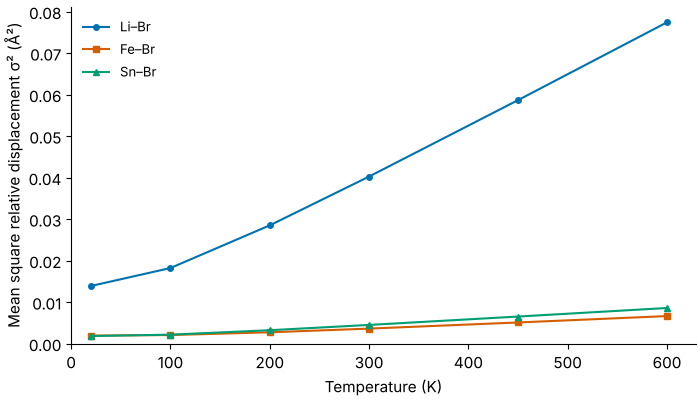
The mean σ² of each kind of near contact in S270. A stiff bond has a small value that rises slowly.

#### Pair distribution

Every pair within 13.5 Å adds a Gaussian of variance σ² at its distance. With ρᵢⱼ(r) the pairs of two elements per Å and per atom, each counted from both of its atoms, ρ the atoms per Å³ and w an element's weight, G(r) = Σ wᵢ·wⱼ·ρᵢⱼ(r)/(⟨w⟩²·r) − 4πr·ρ. Here ρ = 1/26.888. For X-rays w is taken as the atomic number, and for neutrons it is the natural element's scattering length in pymatgen's table. That length is negative for Li, whose pairs with the other elements give negative peaks. At 300 K, in 1/Å²:

| r (Å) | X-rays | neutrons |
| --- | --- | --- |
| 1.20 | −0.56 | −0.56 |
| 1.30 | −0.61 | −0.61 |
| 1.40 | −0.65 | −0.65 |
| 1.50 | −0.70 | −0.70 |
| 1.60 | −0.75 | −0.75 |
| 1.70 | −0.79 | −0.79 |
| 1.80 | −0.84 | −0.84 |
| 1.90 | −0.89 | −0.89 |
| 2.00 | −0.93 | −0.94 |
| 2.10 | −0.98 | −0.99 |
| 2.20 | −0.89 | −0.80 |
| 2.30 | 0.61 | 2.21 |
| 2.40 | 0.55 | 1.85 |
| 2.50 | 0.19 | −0.51 |
| 2.60 | 1.72 | 0.01 |
| 2.70 | −0.23 | −1.45 |
| 2.80 | −1.10 | −1.93 |
| 2.90 | −1.23 | −1.78 |
| 3.00 | −1.33 | −1.63 |
| 3.10 | −1.40 | −1.55 |
| 3.20 | −1.43 | −1.51 |
| 3.30 | −1.35 | −1.41 |
| 3.40 | −0.96 | −0.97 |
| 3.50 | 0.22 | 0.33 |
| 3.60 | 2.21 | 2.50 |
| 3.70 | 3.68 | 4.05 |
| 3.80 | 3.77 | 4.09 |
| 3.90 | 2.98 | 3.22 |
| 4.00 | 1.81 | 2.00 |
| 4.10 | 0.67 | 0.82 |
| 4.20 | −0.15 | −0.02 |
| 4.30 | −0.62 | −0.51 |
| 4.40 | −0.83 | −0.75 |
| 4.50 | −0.87 | −0.89 |
| 4.60 | −0.83 | −1.00 |
| 4.70 | −0.76 | −1.08 |
| 4.80 | −0.80 | −1.17 |
| 4.90 | −1.01 | −1.28 |
| 5.00 | −1.23 | −1.32 |
| 5.10 | −1.16 | −1.05 |
| 5.20 | −0.91 | −0.63 |
| 5.30 | −0.90 | −0.51 |
| 5.40 | −0.86 | −0.40 |
| 5.50 | −0.77 | −0.29 |
| 5.60 | −0.69 | −0.30 |
| 5.70 | −0.54 | −0.37 |
| 5.80 | −0.26 | −0.43 |
| 5.90 | 0.06 | −0.52 |
| 6.00 | 0.25 | −0.66 |
| 6.10 | 0.25 | −0.79 |
| 6.20 | 0.19 | −0.71 |
| 6.30 | 0.43 | −0.16 |
| 6.40 | 1.18 | 1.01 |
| 6.50 | 2.24 | 2.49 |
| 6.60 | 3.02 | 3.60 |
| 6.70 | 2.99 | 3.76 |
| 6.80 | 2.09 | 2.90 |
| 6.90 | 0.79 | 1.53 |
| 7.00 | −0.39 | 0.23 |
| 7.10 | −1.19 | −0.70 |
| 7.20 | −1.55 | −1.15 |
| 7.30 | −1.54 | −1.15 |
| 7.40 | −1.27 | −0.88 |
| 7.50 | −0.93 | −0.56 |
| 7.60 | −0.67 | −0.37 |
| 7.70 | −0.50 | −0.33 |
| 7.80 | −0.38 | −0.36 |
| 7.90 | −0.21 | −0.44 |
| 8.00 | 0.01 | −0.50 |

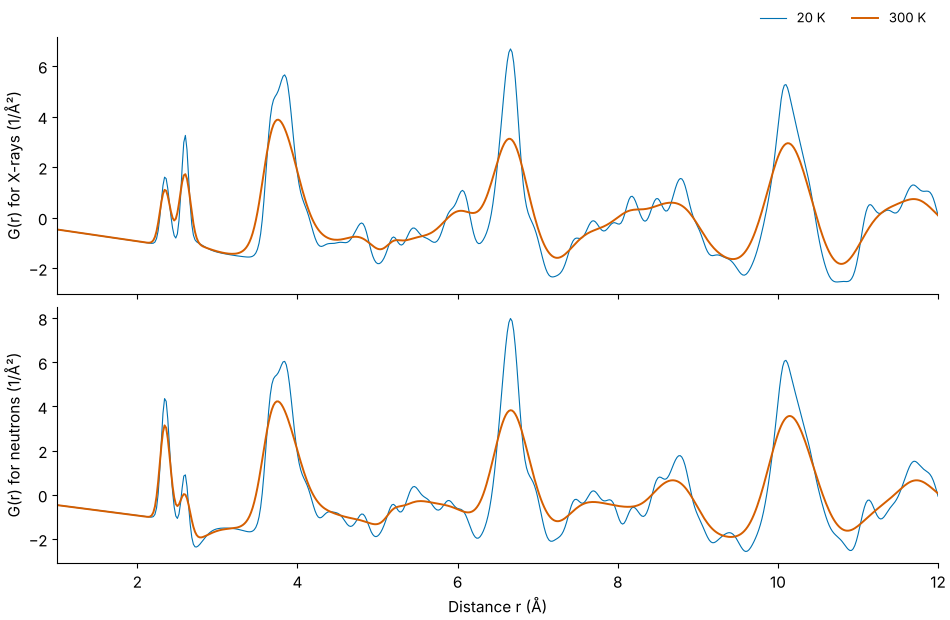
The reduced pair distribution function of S270 at 20 and 300 K, weighted for X-rays and for neutrons. The peaks' widths come from harmonic vibration alone, with no instrument's blur.

#### Kinetic energies and isotopes

An atom's kinetic energy K is half of its share of every mode's energy, and its mean force constant is its mass times its mean square angular frequency. K exceeds the classical 3kT/2 by an amount that, when hot, goes as the force constant over the mass, so among one element's sites the stiffest draws the heavy isotopes most. Modes too soft to count elsewhere are given their classical energy here. For a nominal isotope one unit heavier than the element's mean mass m, whether or not it has one, ln β = (K/kT − 3/2)/(m + 1), to first order in the mass. For the first site below at 300 K that is (42.440/25.852 − 1.5)/(6.94 + 1) = 17.84×10⁻³. Between two phases at equilibrium the difference of their 1000 ln β is the vibrational part of the fractionation, per thousand. In the heaviest elements the nucleus's size matters more.

| Element | Atoms | Nearest neighbour (Å) | K at 20 K (meV) | K at 300 K | K at 600 K | Force constant (N/m) | 1000 ln β at 300 K | At 600 K |
| --- | --- | --- | --- | --- | --- | --- | --- | --- |
| Li | 1 | 2.613 | 19.997 | 42.440 | 79.420 | 21 | 17.84 | 4.54 |
| Li | 1 | 2.597 | 19.337 | 42.281 | 79.341 | 20 | 17.06 | 4.35 |
| Li | 1 | 2.675 | 20.862 | 42.631 | 79.516 | 22 | 18.77 | 4.77 |
| Li | 1 | 2.713 | 20.807 | 42.602 | 79.501 | 22 | 18.63 | 4.74 |
| Fe | 1 | 2.325 | 19.469 | 42.813 | 79.622 | 184 | 2.75 | 0.70 |
| Fe | 1 | 2.325 | 20.343 | 43.049 | 79.743 | 195 | 2.91 | 0.74 |
| Br | 1 | 2.406 | 9.656 | 39.844 | 78.095 | 69 | 0.51 | 0.13 |
| Br | 1 | 2.325 | 9.629 | 40.013 | 78.184 | 80 | 0.59 | 0.15 |
| Br | 1 | 2.383 | 9.263 | 39.793 | 78.070 | 65 | 0.49 | 0.12 |
| Br | 1 | 2.325 | 9.396 | 39.922 | 78.137 | 74 | 0.55 | 0.14 |
| Br | 1 | 2.344 | 9.361 | 39.878 | 78.114 | 71 | 0.53 | 0.13 |
| Br | 1 | 2.326 | 9.213 | 39.869 | 78.110 | 71 | 0.52 | 0.13 |
| Br | 1 | 2.601 | 10.288 | 39.888 | 78.116 | 71 | 0.53 | 0.13 |
| Br | 1 | 2.605 | 10.312 | 39.881 | 78.112 | 71 | 0.53 | 0.13 |
| Br | 1 | 2.604 | 10.140 | 39.850 | 78.097 | 69 | 0.51 | 0.13 |
| Br | 1 | 2.580 | 10.350 | 39.915 | 78.130 | 73 | 0.54 | 0.14 |
| Br | 1 | 2.590 | 10.297 | 39.897 | 78.121 | 72 | 0.54 | 0.13 |
| Br | 1 | 2.354 | 9.172 | 39.811 | 78.080 | 67 | 0.49 | 0.13 |
| Br | 1 | 2.600 | 10.232 | 39.875 | 78.109 | 70 | 0.52 | 0.13 |
| Br | 1 | 2.370 | 9.477 | 39.876 | 78.112 | 71 | 0.52 | 0.13 |
| Sn | 1 | 2.580 | 14.160 | 40.964 | 78.665 | 210 | 0.71 | 0.18 |

### Limits

As a test, six supercells were drawn from the harmonic phonons' own distribution of displacements, with zero-point motion. This is the rms force that the harmonic constants miss in them, as a share of the whole, at the first of 100, 300 and 600 K where it passes 40%. A large share need not shift an element's mean frequency much.

| T (K) | All atoms of S270 | Li | Fe | Br | Sn |
| --- | --- | --- | --- | --- | --- |
| 300 | 38% | 60% | 31% | 39% | 24% |
| 600 | 63% | 83% | 37% | 62% | 32% |

The motion is harmonic, so the peaks are symmetric. These values have no error bar of their own. The potential has no spins, so magnetic order, its heat capacity and its coupling to the lattice are left out. In S270 63% of the rms force at 600 K isn't harmonic, so its values at that temperature and above are rough. For Li in S270 60% of the rms force isn't harmonic at 300 K, so that element's motion is rough from there. No separate long-range electric term is added to the phonons, so the splitting of longitudinal from transverse optical modes is missing at Γ and rough near it.

## Optical properties of Li4Fe2SnBr14 in polymorph S270

It is one ordered structure, in space group P1.

#### Set-up

The cell has 21 atoms, and these vectors in Å, which fix the axes x, y and z and all fractional coordinates: a₁ = (6.6776, 0.0016, -0.0033); a₂ = (-0.9592, 6.6869, -0.0061); a₃ = (-2.7873, -2.6038, 12.8454). The ground state is that of r²SCAN+rVV10 in VASP, at 600 eV on a 4×4×2 mesh, with 156 valence electrons. A Hubbard U − J of 2.2 eV on the d shell of Fe is added, as calculated in VASP for this composition, chosen within the range tried to match HSE06's moment, and the structure is kept as it was relaxed, without a U and with the relaxation's own spins. The spins are parallel, as in the relaxation, which need not be the lowest order.

```
       N       E                     dE             d eps       ncg     rms          rms(c)
DAV:   1     0.143022769569E+04    0.14302E+04   -0.76412E+04 16290   0.385E+03
DAV:   2    -0.966786983375E+02   -0.15269E+04   -0.14450E+04 15750   0.102E+03
DAV:   3    -0.318237483421E+03   -0.22156E+03   -0.21914E+03 16800   0.234E+02
DAV:   4    -0.326577138249E+03   -0.83397E+01   -0.82984E+01 13350   0.378E+01
DAV:   5    -0.327148261562E+03   -0.57112E+00   -0.56808E+00 15900   0.172E+01
DAV:   6    -0.327165186426E+03   -0.16925E-01   -0.16859E-01 11085   0.174E+00    0.408E+01
DAV:   7    -0.274726684826E+03    0.52439E+02   -0.92651E+01 15180   0.175E+02    0.156E+01
DAV:   8    -0.275399822453E+03   -0.67314E+00   -0.95813E+00 16395   0.383E+01    0.152E+01
DAV:   9    -0.275212825167E+03    0.18700E+00   -0.63346E-01 14895   0.917E+00    0.132E+01
DAV:  10    -0.274877105196E+03    0.33572E+00   -0.28271E+00 14880   0.293E+01    0.472E+00
DAV:  11    -0.274959847447E+03   -0.82742E-01   -0.35369E-01 13530   0.679E+00    0.243E+00
DAV:  12    -0.274958695123E+03    0.11523E-02   -0.52577E-02 16500   0.517E+00    0.123E+00
DAV:  13    -0.274951331548E+03    0.73636E-02   -0.24837E-02 14295   0.341E+00    0.689E-01
DAV:  14    -0.274951442910E+03   -0.11136E-03   -0.76819E-03 15705   0.137E+00    0.333E-01
DAV:  15    -0.274951279753E+03    0.16316E-03   -0.20537E-03 14400   0.985E-01    0.197E-01
DAV:  16    -0.274951414991E+03   -0.13524E-03   -0.58831E-04 15510   0.399E-01    0.712E-02
DAV:  17    -0.274951434494E+03   -0.19503E-04   -0.75685E-05 12840   0.123E-01    0.450E-02
DAV:  18    -0.274951442569E+03   -0.80742E-05   -0.58914E-05 11940   0.852E-02    0.215E-02
DAV:  19    -0.274951444229E+03   -0.16600E-05   -0.16799E-05  7365   0.683E-02
   1 F= -.27495144E+03 E0= -.27495144E+03  d E =-.263110E-51  mag=    10.0000
```

Its density was then held while many empty bands were found on other meshes. ε₂ is the sum of the squared dipoles of all the vertical transitions at each energy, integrated by tetrahedra, and ε₁ follows from it by the Kramers–Kronig relation. This treats electrons and holes as independent, so it has no excitons, no local fields and no transitions that need a phonon. These are the optical run's main settings.

```
ENCUT = 600
NBANDS = 252
ISMEAR = -5
SIGMA = 0.03
ISPIN = 2
LDAU = True
LDAUL = -1 2 -1 -1
LDAUU = 0.0 2.2 0.0 0.0
METAGGA = R2SCAN
LUSE_VDW = True
BPARAM = 11.95
CPARAM = 0.0093
ICHARG = 11
LOPTICS = True
OMEGAMAX = 120
NEDOS = 12001
CSHIFT = 1e-06
```

#### Convergence

On the 3×2×2 mesh VASP's real part begins with the static tensor:

```
  frequency dependent      REAL DIELECTRIC FUNCTION (independent particle, no local field effects) density-density
     E(ev)        X           Y           Z          XY          YZ          ZX
    0.000000    4.085668    4.302060    4.238273   -0.034097   -0.025867    0.093104
```

On the 4×4×2 mesh VASP's real part begins with the static tensor:

```
  frequency dependent      REAL DIELECTRIC FUNCTION (independent particle, no local field effects) density-density
     E(ev)        X           Y           Z          XY          YZ          ZX
    0.000000    4.084973    4.267740    4.244301   -0.029309   -0.028894    0.093898
```

| Mesh | Distinct points | Bands | Complete to (eV) | Least direct gap (eV) | ε₁(0) along x | Along y | Along z | Mean |
| --- | --- | --- | --- | --- | --- | --- | --- | --- |
| 3×2×2 | 8 | 270 | 27.1 | 2.097 | 4.086 | 4.302 | 4.238 | 4.209 |
| 4×4×2 | 20 | 300 | 29.59 | 2.097 | 4.085 | 4.268 | 4.244 | 4.199 |

A run is complete up to its top band's lowest level, measured from the valence top. VASP rounds the number of bands up to suit its processors, so two meshes can have unlike numbers. The finer mesh is the one used from here on. As a check, the static limit was also summed directly from the dipoles at the mesh's points, as ε = 1 + (8π e²/V) Σ w r²/ΔE, where r² is the squared dipole as a mean over x, y and z, with e² = 14.400 eV Å, V = 573.42 Å³ and w each point's weight with its spins. That gives 4.199, against 4.199 from VASP. Up to 25 eV, where both runs are complete, this sum is 4.187 on the coarser mesh and 4.170 on the finer. The table shows how this sum and the oscillator strengths build up with the transitions' energy.

| Up to (eV) | ε₁(0) so far | Electrons' worth of strength |
| --- | --- | --- |
| 3 | 1.424 | 1.26 |
| 4 | 1.757 | 2.89 |
| 5 | 1.892 | 4.00 |
| 6 | 2.078 | 6.51 |
| 7 | 2.299 | 10.46 |
| 8 | 2.590 | 17.22 |
| 9 | 2.899 | 26.58 |
| 10 | 3.246 | 39.57 |
| 12 | 3.725 | 63.18 |
| 14 | 3.933 | 77.50 |
| 16 | 4.029 | 86.42 |
| 18 | 4.087 | 93.39 |
| 20 | 4.125 | 98.98 |
| 22 | 4.150 | 103.48 |
| 24 | 4.164 | 106.70 |
| 26 | 4.174 | 109.23 |
| 28 | 4.181 | 111.32 |
| 30 | 4.186 | 113.02 |
| all | 4.199 | 125.00 |

A complete set of bands would give about the cell's 156 electrons, so 31 are missing, all in transitions above 29.59 eV. One electron's strength at the energy ΔE adds (4π e² ħ²/mV)/ΔE² = 2.40 eV²/ΔE² to the static permittivity. So the permittivity here is too low, by at most 31 × 2.40/29.59² = 0.09, and by less as far as those transitions lie higher.

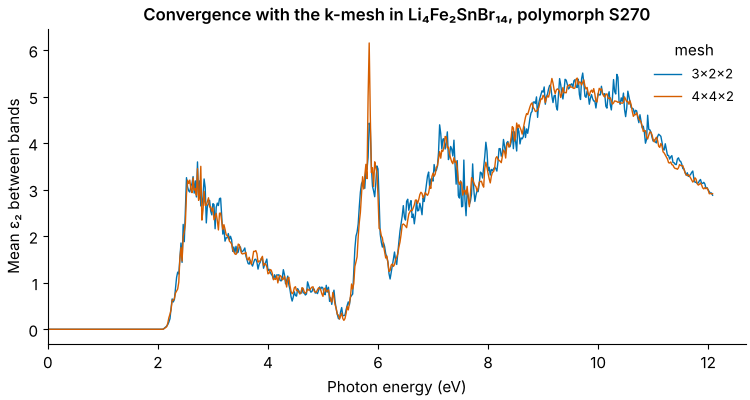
The mean ε₂ of transitions between bands on each k-mesh, as calculated, with no shift and no further smoothing.

#### The gap

The band edges were sought on the finer mesh and in a further run at the held density, at Γ and at the points where the band edges lay without a U. These are VASP's levels in eV round the gap, where the edges and the least direct gap lie.

```
 spin component 1
 k-point     2 :       0.0000    0.0000    0.0000
  band No.  band energies     occupation
     82      -0.3651      1.00000
     83      -0.2139      1.00000
     84       2.0716      0.00000
     85       5.1912      0.00000
 spin component 2
 k-point     1 :       0.0000    0.5000    0.0000
  band No.  band energies     occupation
     72      -0.5212      1.00000
     73      -0.3332      1.00000
     74       1.7635      0.00000
     75       1.8406      0.00000
```

So r²SCAN+rVV10+U has the valence top at Γ, spin 1 and the conduction bottom at (0, 0.5, 0), spin 2, and its gap is 1.7635 − (-0.2139) = 1.977 eV. The least direct gap is 2.097 eV, at (0, 0.5, 0), spin 2.

A semilocal functional tends to make gaps too narrow, so the levels were calculated again in the hybrid HSE06, with no U. A gap needs fewer k-points than a spectrum does. It was run at 500 eV on a 2×2×1 mesh, with the points where the band edges lay without a U added at no weight where the mesh lacks them. r²SCAN+U was run first with the same settings and no rVV10, to give the starting orbitals and a gap to compare with.

```
 spin component 1
 k-point     1 :       0.0000    0.0000    0.0000
  band No.  band energies     occupation
     82      -0.3598      1.00000
     83      -0.2079      1.00000
     84       2.0852      0.00000
     85       5.2672      0.00000
 k-point     2 :       0.5000    0.0000    0.0000
  band No.  band energies     occupation
     82      -0.4330      1.00000
     83      -0.3758      1.00000
     84       2.1373      0.00000
     85       5.6633      0.00000
 k-point     3 :       0.0000    0.5000    0.0000
  band No.  band energies     occupation
     82      -0.4188      1.00000
     83      -0.3794      1.00000
     84       2.1207      0.00000
     85       5.6296      0.00000
 k-point     4 :       0.5000    0.5000    0.0000
  band No.  band energies     occupation
     82      -0.5256      1.00000
     83      -0.4509      1.00000
     84       1.9794      0.00000
     85       5.7192      0.00000
 spin component 2
 k-point     1 :       0.0000    0.0000    0.0000
  band No.  band energies     occupation
     72      -0.5858      1.00000
     73      -0.5200      1.00000
     74       1.8032      0.00000
     75       1.8747      0.00000
 k-point     2 :       0.5000    0.0000    0.0000
  band No.  band energies     occupation
     72      -0.5935      1.00000
     73      -0.4088      1.00000
     74       1.8157      0.00000
     75       1.8420      0.00000
 k-point     3 :       0.0000    0.5000    0.0000
  band No.  band energies     occupation
     72      -0.5148      1.00000
     73      -0.3250      1.00000
     74       1.7761      0.00000
     75       1.8527      0.00000
 k-point     4 :       0.5000    0.5000    0.0000
  band No.  band energies     occupation
     72      -0.6423      1.00000
     73      -0.5010      1.00000
     74       1.8175      0.00000
     75       1.8190      0.00000
```

Its gap is 1.7761 − (-0.2079) = 1.984 eV, and its least direct gap among these few points 2.101 eV. The hybrid then took these settings and cycles.

```
ENCUT = 500
NBANDS = 90
ISPIN = 2
GGA = PE
LHFCALC = True
HFSCREEN = 0.20787
PRECFOCK = Fast
```

```
       N       E                     dE             d eps       ncg     rms          rms(c)
DAV:   1    -0.984175265709E+02   -0.98418E+02   -0.25467E+00  2040   0.172E+01    0.149E+00
DAV:   2    -0.984382224484E+02   -0.20696E-01   -0.19514E-01  2835   0.520E+00    0.115E+00
DAV:   3    -0.984374991909E+02    0.72326E-03   -0.94601E-03  2445   0.166E+00    0.817E-01
DAV:   4    -0.984358535518E+02    0.16456E-02   -0.32297E-03  2025   0.797E-01    0.584E-01
DAV:   5    -0.984355521449E+02    0.30141E-03   -0.20924E-03  1455   0.588E-01    0.432E-01
DAV:   6    -0.984356547409E+02   -0.10260E-03   -0.12833E-03  1260   0.433E-01    0.325E-01
DAV:   7    -0.984357862666E+02   -0.13153E-03   -0.12153E-03  1260   0.399E-01
   1 F= -.98435786E+02 E0= -.98435786E+02  d E =-.703189E-17  mag=    10.0000
```

These are its levels at every point that was run.

```
 spin component 1
 k-point     1 :       0.0000    0.0000    0.0000
  band No.  band energies     occupation
     82      -0.8280      1.00000
     83      -0.6852      1.00000
     84       2.3232      0.00000
     85       5.3985      0.00000
 k-point     2 :       0.5000    0.0000    0.0000
  band No.  band energies     occupation
     82      -0.9173      1.00000
     83      -0.8575      1.00000
     84       2.3927      0.00000
     85       5.8217      0.00000
 k-point     3 :       0.0000    0.5000    0.0000
  band No.  band energies     occupation
     82      -0.9117      1.00000
     83      -0.8619      1.00000
     84       2.3749      0.00000
     85       5.7974      0.00000
 k-point     4 :       0.5000    0.5000    0.0000
  band No.  band energies     occupation
     82      -1.0146      1.00000
     83      -0.9455      1.00000
     84       2.2281      0.00000
     85       5.8692      0.00000
 spin component 2
 k-point     1 :       0.0000    0.0000    0.0000
  band No.  band energies     occupation
     72      -1.0182      1.00000
     73      -0.9465      1.00000
     74       2.0749      0.00000
     75       2.1811      0.00000
 k-point     2 :       0.5000    0.0000    0.0000
  band No.  band energies     occupation
     72      -1.0165      1.00000
     73      -0.8320      1.00000
     74       2.0958      0.00000
     75       2.1179      0.00000
 k-point     3 :       0.0000    0.5000    0.0000
  band No.  band energies     occupation
     72      -0.9442      1.00000
     73      -0.7423      1.00000
     74       2.0486      0.00000
     75       2.1366      0.00000
 k-point     4 :       0.5000    0.5000    0.0000
  band No.  band energies     occupation
     72      -1.0782      1.00000
     73      -0.9304      1.00000
     74       2.0952      0.00000
     75       2.1037      0.00000
```

The valence top lies at Γ in spin 1 and the conduction bottom at (0, 0.5, 0) in spin 2, so the gap is 2.0486 − (-0.6852) = 2.734 eV. Among these points the least direct gap is 2.791 eV, at (0, 0.5, 0). At the same settings the hybrid thus changes the gap by +0.750 eV. Those settings, with no rVV10, a lower cutoff and fewer points, take the gap from r²SCAN+rVV10+U's 1.977 to 1.984 eV, which no error bar here covers. Against the gap of the spectrum's own bands, HSE06's lies 2.7338 − 1.9774 = 0.7564 eV higher. Moving all their empty levels up by that puts their least direct gap at 2.097 + 0.756 = 2.85 eV.

These are the gaps within each spin, from the levels of those two runs.

| Spin | r²SCAN+U (eV) | HSE06 (eV) | Change |
| --- | --- | --- | --- |
| 1 | 2.187 | 2.913 | +0.726 |
| 2 | 2.101 | 2.791 | +0.690 |

For an error bar both were run again on a 1×1×1 mesh. First r²SCAN+U, then HSE06:

```
 spin component 1
 k-point     1 :       0.0000    0.0000    0.0000
  band No.  band energies     occupation
     82      -0.3696      1.00000
     83      -0.2179      1.00000
     84       2.0739      0.00000
     85       5.2748      0.00000
 spin component 2
 k-point     1 :       0.0000    0.0000    0.0000
  band No.  band energies     occupation
     72      -0.5943      1.00000
     73      -0.5246      1.00000
     74       1.8639      0.00000
     75       1.9537      0.00000
```

```
 spin component 1
 k-point     1 :       0.0000    0.0000    0.0000
  band No.  band energies     occupation
     82      -0.8543      1.00000
     83      -0.7359      1.00000
     84       2.3539      0.00000
     85       5.4289      0.00000
 spin component 2
 k-point     2 :      -0.5000    0.0000    0.0000
  band No.  band energies     occupation
     72      -1.0035      1.00000
     73      -0.8049      1.00000
     74       2.1561      0.00000
     75       2.1888      0.00000
```

Here the gaps are 1.8639 − (-0.2179) = 2.082 eV and 2.1561 − (-0.7359) = 2.892 eV, so the hybrid's change is +0.810 eV. HSE06's gaps on the two meshes differ by |2.7338 − 2.8920| = 0.1582 eV.

Heavy atoms' orbitals make up part of the band edges, so r²SCAN+U was also run with spinors and spin–orbit coupling, self-consistently on a 2×2×1 mesh with the points where the band edges lay without a U added, and with the spins along z. These are the edges without the coupling, and then with it, where each level holds one electron.

```
 spin component 1
 k-point     1 :       0.0000    0.0000    0.0000
  band No.  band energies     occupation
     82      -0.3598      1.00000
     83      -0.2078      1.00000
     84       2.0853      0.00000
     85       5.2672      0.00000
 spin component 2
 k-point     3 :       0.0000    0.5000    0.0000
  band No.  band energies     occupation
     72      -0.5147      1.00000
     73      -0.3249      1.00000
     74       1.7763      0.00000
     75       1.8528      0.00000
```

```
 k-point     1 :       0.0000    0.0000    0.0000
  band No.  band energies     occupation
    153      -0.4296      1.00000
    154      -0.3745      1.00000
    155      -0.2915      1.00000
    156      -0.1091      1.00000
    157       1.8034      0.00000
    158       1.8812      0.00000
    159       1.9358      0.00000
    160       1.9760      0.00000
 k-point     3 :       0.0000    0.5000    0.0000
  band No.  band energies     occupation
    153      -0.5001      1.00000
    154      -0.3859      1.00000
    155      -0.3198      1.00000
    156      -0.2807      1.00000
    157       1.7828      0.00000
    158       1.8520      0.00000
    159       1.8811      0.00000
    160       1.9519      0.00000
```

The gap goes from 1.7763 − (-0.2078) = 1.984 eV to 1.7828 − (-0.1091) = 1.892 eV, a change of -0.092 eV. Added to HSE06's gap, that gives 2.64 eV. The spectrum below leaves the coupling out.

#### Which transitions are allowed

A transition's oscillator strength along an axis is f = ΔE |r|² / (ħ²/2m), with r the dipole between its two states, read from VASP's file WAVEDER. It is added up over degenerate levels, for one spin. ħ²/2m is 3.810 eV Å². Here and below, physical constants are CODATA's. V1 is the highest filled band and C1 the lowest empty one. Here a transition counts as allowed if f reaches 0.05 along some axis, as forbidden if it stays under 0.001, and as weak in between. These are the lowest at the points of the further run, among those from at most the 11 highest filled bands to at most the 7 lowest empty ones, with r²SCAN+rVV10+U's own energies.

At (0, 0.5, 0):

| ΔE (eV) | Spin | From | To | r² along x, y, z (Å²) | f along x | f along y | f along z | Kind |
| --- | --- | --- | --- | --- | --- | --- | --- | --- |
| 2.097 | 2 | V1 (Br p 95%) | C1 (Fe d 87%) | 0.0109, 0.0161, 0.0737 | 0.0060 | 0.0089 | 0.0406 | weak |
| 2.174 | 2 | V1 (Br p 95%) | C2 (Fe d 86% and Br p 12%) | 0.0375, 0.0081, 0.0024 | 0.0214 | 0.0046 | 0.0014 | weak |
| 2.197 | 2 | V1 (Br p 95%) | C3 (Fe d 81% and Br p 16%) | 0.0025, 0.1605, 0.0087 | 0.0014 | 0.0925 | 0.0050 | allowed |
| 2.266 | 2 | V1 (Br p 95%) | C4 (Fe d 83% and Br p 14%) | 0.0183, 0.0012, 0.0042 | 0.0109 | 0.0007 | 0.0025 | weak |
| 2.284 | 2 | V1 (Br p 95%) | C5 (Fe d 79% and Br p 17%) | 0.0062, 0.0042, 0.0876 | 0.0037 | 0.0025 | 0.0525 | allowed |
| 2.285 | 2 | V2 (Br p 97%) | C1 (Fe d 87%) | 0.0000, 0.0198, 0.0375 | 0.0000 | 0.0119 | 0.0225 | weak |
| 2.326 | 2 | V1 (Br p 95%) | C6 (Fe d 81% and Br p 15%) | 0.0138, 0.0793, 0.0009 | 0.0084 | 0.0484 | 0.0006 | weak |
| 2.362 | 2 | V2 (Br p 97%) | C2 (Fe d 86% and Br p 12%) | 0.0205, 0.0031, 0.0610 | 0.0127 | 0.0019 | 0.0378 | weak |
| 2.365 | 2 | V1 (Br p 95%) | C7 (Fe d 81% and Br p 16%) | 0.0055, 0.0451, 0.0000 | 0.0034 | 0.0280 | 0.0000 | weak |
| 2.385 | 2 | V2 (Br p 97%) | C3 (Fe d 81% and Br p 16%) | 0.0026, 0.0541, 0.0097 | 0.0016 | 0.0338 | 0.0061 | weak |
| 2.409 | 2 | V3 (Br p 96%) | C1 (Fe d 87%) | 0.0063, 0.0655, 0.0198 | 0.0040 | 0.0414 | 0.0125 | weak |
| 2.454 | 2 | V2 (Br p 97%) | C4 (Fe d 83% and Br p 14%) | 0.0030, 0.0262, 0.0603 | 0.0019 | 0.0169 | 0.0388 | weak |

At Γ:

| ΔE (eV) | Spin | From | To | r² along x, y, z (Å²) | f along x | f along y | f along z | Kind |
| --- | --- | --- | --- | --- | --- | --- | --- | --- |
| 2.286 | 1 | V1 (Br p 92%) | C1 (Br p 62% and Sn s 31%) | 0.1649, 0.2918, 0.0091 | 0.0989 | 0.1751 | 0.0055 | allowed |
| 2.318 | 2 | V1 (Br p 94%) | C1 (Fe d 81% and Br p 14%) | 0.0365, 0.0117, 0.1565 | 0.0222 | 0.0071 | 0.0952 | allowed |
| 2.382 | 2 | V2 (Br p 95%) | C1 (Fe d 81% and Br p 14%) | 0.1703, 0.0003, 0.0004 | 0.1065 | 0.0002 | 0.0003 | allowed |
| 2.394 | 2 | V1 (Br p 94%) | C2 (Fe d 84% and Br p 14%) | 0.0002, 0.0049, 0.0083 | 0.0001 | 0.0031 | 0.0053 | weak |
| 2.437 | 1 | V2 (Br p 91%) | C1 (Br p 62% and Sn s 31%) | 0.0020, 0.0000, 0.9325 | 0.0013 | 0.0000 | 0.5964 | allowed |
| 2.444 | 2 | V1 (Br p 94%) | C3 (Fe d 88% and Br p 11%) | 0.0154, 0.0555, 0.0363 | 0.0099 | 0.0356 | 0.0233 | weak |
| 2.457 | 2 | V3 (Br p 96%) | C1 (Fe d 81% and Br p 14%) | 0.0011, 0.0250, 0.0242 | 0.0007 | 0.0161 | 0.0156 | weak |
| 2.458 | 2 | V2 (Br p 95%) | C2 (Fe d 84% and Br p 14%) | 0.0057, 0.0158, 0.0107 | 0.0037 | 0.0102 | 0.0069 | weak |
| 2.471 | 1 | V3 (Br p 90%) | C1 (Br p 62% and Sn s 31%) | 0.2412, 0.2138, 0.0596 | 0.1564 | 0.1387 | 0.0387 | allowed |
| 2.491 | 2 | V1 (Br p 94%) | C4 (Fe d 85% and Br p 13%) | 0.0026, 0.0784, 0.0052 | 0.0017 | 0.0513 | 0.0034 | allowed |
| 2.502 | 2 | V4 (Br p 94%) | C1 (Fe d 81% and Br p 14%) | 0.0024, 0.0012, 0.0571 | 0.0015 | 0.0008 | 0.0375 | weak |
| 2.507 | 2 | V2 (Br p 95%) | C3 (Fe d 88% and Br p 11%) | 0.0019, 0.0370, 0.0003 | 0.0013 | 0.0244 | 0.0002 | weak |

At (-0.5, 0, 0):

| ΔE (eV) | Spin | From | To | r² along x, y, z (Å²) | f along x | f along y | f along z | Kind |
| --- | --- | --- | --- | --- | --- | --- | --- | --- |
| 2.219 | 2 | V1 (Br p 93%) | C1 (Fe d 89%) | 0.0458, 0.0199, 0.0000 | 0.0267 | 0.0116 | 0.0000 | weak |
| 2.247 | 2 | V1 (Br p 93%) | C2 (Fe d 86% and Br p 12%) | 0.0002, 0.0354, 0.0130 | 0.0001 | 0.0209 | 0.0077 | weak |
| 2.276 | 2 | V1 (Br p 93%) | C3 (Fe d 84% and Br p 13%) | 0.0100, 0.0045, 0.0085 | 0.0060 | 0.0027 | 0.0051 | weak |
| 2.325 | 2 | V1 (Br p 93%) | C4 (Fe d 85% and Br p 12%) | 0.0155, 0.0055, 0.0184 | 0.0095 | 0.0033 | 0.0112 | weak |
| 2.382 | 2 | V1 (Br p 93%) | C5 (Fe d 84% and Br p 14%) | 0.0038, 0.1493, 0.0403 | 0.0024 | 0.0933 | 0.0252 | allowed |
| 2.402 | 2 | V2 (Br p 97%) | C1 (Fe d 89%) | 0.0066, 0.1761, 0.0034 | 0.0042 | 0.1110 | 0.0021 | allowed |
| 2.405 | 2 | V1 (Br p 93%) | C6 (Fe d 85% and Br p 13%) | 0.0007, 0.0066, 0.0419 | 0.0004 | 0.0042 | 0.0264 | weak |
| 2.430 | 2 | V2 (Br p 97%) | C2 (Fe d 86% and Br p 12%) | 0.1103, 0.0001, 0.0005 | 0.0703 | 0.0000 | 0.0003 | allowed |
| 2.441 | 2 | V1 (Br p 93%) | C7 (Fe d 75% and Br p 20%) | 0.0029, 0.0176, 0.0364 | 0.0019 | 0.0113 | 0.0233 | weak |
| 2.460 | 2 | V2 (Br p 97%) | C3 (Fe d 84% and Br p 13%) | 0.0065, 0.0041, 0.0017 | 0.0042 | 0.0026 | 0.0011 | weak |
| 2.506 | 2 | V3 (Br p 98%) | C1 (Fe d 89%) | 0.0746, 0.0004, 0.0004 | 0.0491 | 0.0003 | 0.0003 | weak |
| 2.508 | 2 | V2 (Br p 97%) | C4 (Fe d 85% and Br p 12%) | 0.0060, 0.0017, 0.0346 | 0.0039 | 0.0011 | 0.0227 | weak |

The lowest transition, at (0, 0.5, 0), goes from Br p 95% to Fe d 87%. It is weak, with f = 0.041 along z. The lowest allowed one at the points listed lies 0.100 eV higher, at (0, 0.5, 0).

#### The spectrum

These are rows of VASP's imaginary part, every 0.1 eV and then every 0.5, on the 4×4×2 mesh, from just under the gap, before any shift.

```
  frequency dependent IMAGINARY DIELECTRIC FUNCTION (independent particle, no local field effects) density-density
     E(ev)      X         Y         Z        XY        YZ        ZX
    1.800000    0.000000    0.000000    0.000000    0.000000    0.000000    0.000000
    1.900000    0.000000    0.000000    0.000000    0.000000    0.000000    0.000000
    2.000000    0.000000    0.000000    0.000000    0.000000    0.000000    0.000000
    2.100000    0.000968    0.001201    0.003450    0.000592   -0.001371   -0.001179
    2.200000    0.187907    0.204100    0.299431    0.042077   -0.106318   -0.114837
    2.300000    0.356349    0.892573    0.701627    0.098040   -0.217911   -0.060009
    2.400000    1.208213    1.824126    1.268031    0.374287   -0.453178   -0.048254
    2.500000    1.544911    2.751709    2.491263    0.380518   -0.676674    0.121155
    2.600000    2.388020    3.885437    3.155739   -0.379784   -0.386545    0.115917
    2.700000    2.370124    2.890877    3.129789   -0.170180    0.326432    0.454940
    2.800000    2.184392    1.880651    2.150283   -0.216338    0.196513    0.198329
    2.900000    2.516767    2.757884    2.785301   -0.205113    0.093315    0.299765
    3.000000    2.797900    2.296836    3.005957   -0.045927    0.332640    0.712133
    3.100000    1.616979    2.182707    2.497501    0.185793    0.292237    0.242371
    3.200000    2.086256    2.291661    2.451926   -0.036903   -0.036130    0.319346
    3.300000    1.765672    2.052330    1.982436   -0.109417    0.044582    0.310327
    3.400000    1.498241    1.694954    1.652071   -0.091398   -0.106478    0.192366
    3.500000    1.563594    1.843662    1.680833   -0.112841    0.043319    0.058368
    3.600000    1.476513    1.906219    1.516584   -0.095021   -0.025631    0.065572
    3.700000    1.148660    1.745101    1.208024   -0.204866   -0.127262    0.317565
    3.800000    1.432351    1.970360    1.458420   -0.092177   -0.071684    0.310916
    3.900000    1.551159    1.737532    1.522417   -0.311181   -0.090226    0.362999
    4.000000    1.236950    1.131679    1.145978   -0.049919   -0.042568    0.222506
    4.100000    1.026930    1.032054    1.022280    0.015965   -0.072295    0.124366
    4.200000    0.983669    1.473471    1.040137   -0.091643   -0.011212    0.236185
    4.300000    1.073543    1.286831    1.031206   -0.113740   -0.121140    0.042781
    4.400000    0.923934    0.841406    1.013868   -0.103124   -0.020755    0.045683
    4.500000    0.932345    0.848559    0.950205   -0.007565    0.030566    0.124956
    4.600000    0.727942    0.689910    0.921531    0.045554    0.022409   -0.023766
    4.700000    0.799233    0.750206    0.817669    0.032275    0.094409    0.051363
    4.800000    0.941042    0.808215    0.999640   -0.013569    0.093770    0.138088
    4.900000    0.793431    0.909383    0.802345   -0.100247   -0.015930    0.135520
    5.000000    0.649077    0.796641    0.681989   -0.057772    0.012993    0.044666
    5.100000    0.766413    0.899678    0.779829    0.007150    0.031209    0.116127
    5.200000    0.655036    0.862895    0.530767   -0.030237    0.181508    0.113606
    5.300000    0.166910    0.237598    0.180219    0.017679    0.024161    0.010230
    5.400000    0.162204    0.381264    0.145475    0.081301   -0.057300    0.021053
    5.500000    0.570032    0.841345    0.560030    0.137130   -0.061352    0.038922
    5.600000    1.330852    1.792338    1.335324    0.316776    0.025042    0.399650
    5.700000    3.153588    3.385455    1.863814    0.487952   -0.385282    0.503934
    5.800000    3.735299    2.756692    2.784714   -0.064738    0.136446   -0.279275
    5.900000    3.185593    3.669199    4.310608   -0.603181    0.046959    0.078623
    6.000000    2.697422    3.233073    2.810236   -0.548819    0.003753    0.196180
    6.100000    1.318932    1.749281    2.270189   -0.010845   -0.204533    0.040860
    6.200000    0.959880    1.084595    1.603392    0.009772   -0.127068    0.010319
    6.300000    1.149511    1.167277    1.791312   -0.073872    0.033512    0.014758
    6.400000    1.834452    1.637383    2.134513   -0.010747    0.099810   -0.249312
    6.500000    2.017738    2.186127    2.456368   -0.050892   -0.072945   -0.279178
    6.600000    2.501064    2.545550    2.689038    0.088690    0.101994    0.043205
    6.700000    2.553587    3.008131    2.779114    0.065033   -0.055177    0.154112
    6.800000    2.691068    3.378374    2.756053    0.095200   -0.046871   -0.078214
    6.900000    2.602603    3.464680    2.504679   -0.057453    0.009264    0.117357
    7.000000    2.734074    3.999801    3.319154   -0.200391   -0.024236    0.038514
    7.100000    3.107829    4.328593    3.640869    0.035661   -0.224128    0.111398
    7.200000    3.804447    4.230728    3.708949   -0.176692   -0.245559    0.197693
    7.300000    3.791365    3.733694    3.676257   -0.137013   -0.181068    0.355492
    7.400000    3.491950    3.574665    3.638694    0.092133   -0.105739    0.326859
    7.500000    3.258402    3.013461    3.184997    0.062447   -0.235533   -0.254790
    7.600000    2.829281    2.761798    2.997891    0.077077   -0.006405    0.096911
    7.700000    3.041712    3.572387    3.400279   -0.248682   -0.172105    0.179309
    7.800000    2.823766    2.988721    2.994721    0.006162   -0.042010    0.116607
    7.900000    3.144637    2.942584    3.333224    0.043221    0.099923   -0.027918
    8.000000    3.240504    3.126155    3.692663   -0.056570   -0.057925   -0.008265
    8.100000    3.397424    3.233882    3.565903    0.263999   -0.128357    0.146839
    8.200000    3.803086    3.319325    3.753124   -0.056801   -0.116285    0.040978
    8.300000    4.113000    3.449024    3.976347    0.181306   -0.158082   -0.152024
    8.400000    4.097235    3.847092    4.024902    0.003256    0.119842   -0.063574
    8.500000    4.271496    3.939828    4.074596   -0.014757    0.119326    0.064272
    8.600000    4.656233    3.850532    4.428408    0.205213    0.097608    0.019005
    8.700000    4.922957    4.264198    4.664917   -0.048933    0.087069    0.209216
    8.800000    4.811866    4.966057    4.840683   -0.237156   -0.043868    0.152078
    8.900000    4.720362    4.718750    4.699985   -0.318482    0.031259    0.053230
    9.000000    5.260770    4.939804    4.857530   -0.230056    0.108772   -0.004401
    9.100000    5.345558    4.941528    4.622792   -0.206518    0.223085   -0.217768
    9.200000    5.491713    5.161983    4.849626   -0.098066    0.051085    0.077339
    9.300000    5.090809    5.309468    4.945751   -0.060793    0.119024    0.220544
    9.400000    5.134681    5.196587    4.908157   -0.019127   -0.093760    0.114922
    9.500000    5.305004    5.067472    5.207971    0.082661   -0.018846    0.074507
    9.600000    5.392974    5.450582    5.366062   -0.003047    0.057223    0.108924
    9.700000    5.248922    5.388769    5.091572    0.045400    0.109087    0.093887
    9.800000    5.278765    5.236207    5.119093    0.008064    0.183988   -0.033027
    9.900000    4.871394    5.187063    5.108979    0.052666    0.111899   -0.094870
   10.000000    4.873606    5.232459    5.102024    0.026770    0.027556    0.026680
   10.100000    4.873889    5.135448    5.062343   -0.082703   -0.008594    0.111931
   10.200000    4.877508    5.024808    4.982884   -0.068209    0.004952   -0.119230
   10.300000    4.895649    4.951594    4.904934   -0.073534    0.000095    0.010624
   10.400000    5.067787    4.843481    4.683006   -0.188953   -0.037695   -0.116215
   10.500000    5.019684    4.907526    4.878123   -0.129565   -0.078307   -0.013098
   10.600000    4.860096    4.798394    4.781451    0.052763   -0.088662   -0.032625
   10.700000    4.723921    4.646873    4.581694    0.066623    0.059680   -0.017698
   10.800000    4.478272    4.195239    4.413217   -0.039172    0.081661    0.014215
   10.900000    4.246663    4.015049    4.003646    0.015181    0.053208    0.059791
   11.000000    4.216048    4.021014    3.962802    0.016144    0.112304   -0.030793
   11.100000    3.985848    3.884656    3.906768    0.033324   -0.029382    0.042008
   11.200000    4.031879    3.789392    3.569552   -0.104851   -0.046660    0.070725
   11.300000    3.603748    3.577347    3.505388   -0.013340   -0.057502    0.026764
   11.400000    3.399760    3.476232    3.480084   -0.073613   -0.020636    0.033192
   11.500000    3.491870    3.609759    3.436268    0.018861    0.059496    0.051250
   11.600000    3.216522    3.458259    3.290222    0.082329   -0.033129    0.003507
   11.700000    3.253776    3.239813    3.166946    0.071391    0.038266    0.123796
   11.800000    3.120055    3.128727    3.083374   -0.025475    0.151763    0.091691
   11.900000    3.081634    3.017031    3.031526    0.075398    0.080466    0.100803
   12.000000    2.988013    2.942501    3.052281    0.010968   -0.053389   -0.016417
   12.500000    2.345070    2.373662    2.404472    0.104494    0.072814    0.022474
   13.000000    1.923819    1.993031    2.132770    0.005793   -0.042785   -0.047012
   13.500000    1.693132    1.764661    1.667996    0.053512   -0.005002   -0.036587
   14.000000    1.518916    1.400640    1.500399    0.018393   -0.024686   -0.046995
   14.500000    1.264001    1.189364    1.217529   -0.013094   -0.043649   -0.020072
   15.000000    1.109581    1.051932    1.125295   -0.036573   -0.017501   -0.013835
   15.500000    0.999618    0.974364    0.980278   -0.010357   -0.003065   -0.015400
   16.000000    0.959924    0.982096    0.962634   -0.021626    0.012952    0.013175
   16.500000    0.864303    0.880122    0.894210   -0.009632   -0.015576   -0.022387
   17.000000    0.701780    0.747796    0.755010    0.011756    0.008607   -0.026249
   17.500000    0.672067    0.690814    0.695659   -0.008915    0.021111   -0.026881
   18.000000    0.619533    0.608254    0.639641    0.010293    0.011913   -0.021019
   18.500000    0.632392    0.634872    0.585015    0.004647    0.004363   -0.006405
   19.000000    0.540980    0.564507    0.538282    0.029448    0.023771   -0.001734
   19.500000    0.566503    0.511430    0.518236    0.008378    0.006942   -0.029766
   20.000000    0.496421    0.488622    0.472414    0.021657    0.000309   -0.020244
   20.500000    0.461575    0.447011    0.453672    0.013198    0.006406   -0.022659
   21.000000    0.402487    0.420464    0.418396    0.016924    0.007548   -0.012969
   21.500000    0.352376    0.375347    0.377043   -0.005186    0.008750   -0.003376
   22.000000    0.332330    0.321800    0.321278    0.004132   -0.001224   -0.000179
   22.500000    0.308181    0.296388    0.291052   -0.006972   -0.002628    0.007762
   23.000000    0.268332    0.260933    0.278512    0.000334    0.001369   -0.003062
   23.500000    0.238069    0.239753    0.248582   -0.002108   -0.001300    0.000800
   24.000000    0.216551    0.220047    0.230116    0.000748   -0.003575   -0.002989
```

Every transition under 30 eV was moved up by the 0.756 eV that brings the gap to HSE06's, with its dipole kept, and ε₁ was found again. That takes the mean static permittivity from 4.20 to 3.85, with principal values from 3.72 to 3.95.

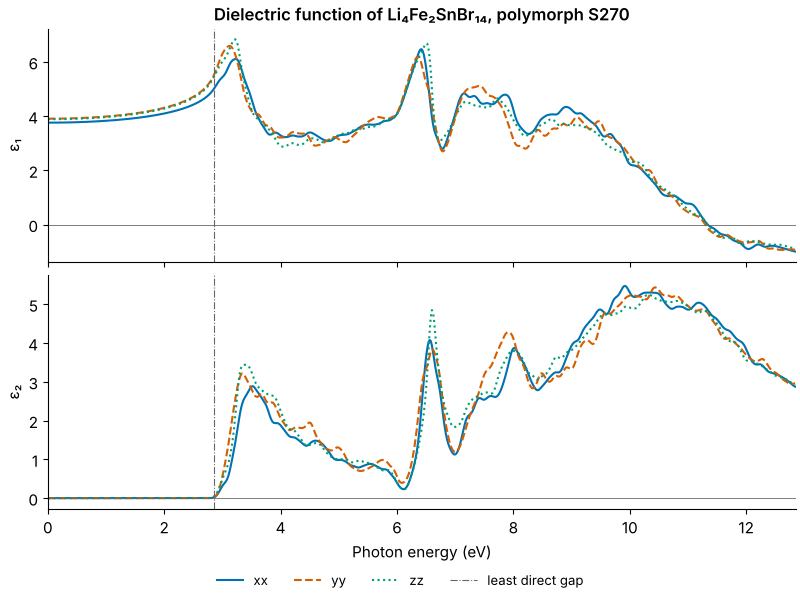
The real (top) and imaginary (bottom) diagonal parts of the dielectric tensor from independent transitions in r²SCAN+rVV10+U, moved up by 0.76 eV to HSE06's gap, smoothed by 0.05 eV.

The table gives the tensor that results, in the axes above, each value as a mean over 0.02 eV. The complex index is n + ik = √ε, the absorption coefficient is α = 4πk/λ, and the reflectance face on is |(√ε − 1)/(√ε + 1)|². In the table n, k and α are those of the mean of the tensor's diagonal, and R is the mean over its three principal polarisations.

| Energy (eV) | ε₁ xx | ε₁ yy | ε₁ zz | ε₁ xy | ε₁ xz | ε₁ yz | ε₂ xx | ε₂ yy | ε₂ zz | ε₂ xy | ε₂ xz | ε₂ yz | n | k | α (1/µm) | R (%) |
| --- | --- | --- | --- | --- | --- | --- | --- | --- | --- | --- | --- | --- | --- | --- | --- | --- |
| 0.0 | 3.76 | 3.90 | 3.88 | -0.03 | 0.08 | -0.02 | 0.00 | 0.00 | 0.00 | 0.00 | 0.00 | 0.00 | 1.962 | 0.000 | 0.00 | 10.5 |
| 0.5 | 3.77 | 3.92 | 3.90 | -0.03 | 0.08 | -0.02 | 0.00 | 0.00 | 0.00 | 0.00 | 0.00 | 0.00 | 1.966 | 0.000 | 0.00 | 10.6 |
| 1.0 | 3.83 | 3.98 | 3.96 | -0.03 | 0.08 | -0.02 | 0.00 | 0.00 | 0.00 | 0.00 | 0.00 | 0.00 | 1.981 | 0.000 | 0.00 | 10.8 |
| 1.5 | 3.92 | 4.10 | 4.08 | -0.03 | 0.09 | -0.03 | 0.00 | 0.00 | 0.00 | 0.00 | 0.00 | 0.00 | 2.008 | 0.000 | 0.00 | 11.2 |
| 1.9 | 4.05 | 4.25 | 4.23 | -0.03 | 0.10 | -0.03 | 0.00 | 0.00 | 0.00 | 0.00 | 0.00 | 0.00 | 2.044 | 0.000 | 0.00 | 11.8 |
| 2.0 | 4.10 | 4.30 | 4.28 | -0.03 | 0.10 | -0.04 | 0.00 | 0.00 | 0.00 | 0.00 | 0.00 | 0.00 | 2.056 | 0.000 | 0.00 | 11.9 |
| 2.1 | 4.14 | 4.36 | 4.33 | -0.03 | 0.10 | -0.04 | 0.00 | 0.00 | 0.00 | 0.00 | 0.00 | 0.00 | 2.069 | 0.000 | 0.00 | 12.1 |
| 2.2 | 4.20 | 4.43 | 4.40 | -0.03 | 0.10 | -0.04 | 0.00 | 0.00 | 0.00 | 0.00 | 0.00 | 0.00 | 2.084 | 0.000 | 0.00 | 12.3 |
| 2.3 | 4.26 | 4.51 | 4.48 | -0.03 | 0.11 | -0.05 | 0.00 | 0.00 | 0.00 | 0.00 | 0.00 | 0.00 | 2.101 | 0.000 | 0.00 | 12.6 |
| 2.4 | 4.33 | 4.60 | 4.57 | -0.03 | 0.11 | -0.05 | 0.00 | 0.00 | 0.00 | 0.00 | 0.00 | 0.00 | 2.121 | 0.000 | 0.00 | 12.9 |
| 2.5 | 4.42 | 4.71 | 4.67 | -0.03 | 0.11 | -0.06 | 0.00 | 0.00 | 0.00 | 0.00 | 0.00 | 0.00 | 2.145 | 0.000 | 0.00 | 13.2 |
| 2.6 | 4.53 | 4.85 | 4.81 | -0.02 | 0.12 | -0.07 | 0.00 | 0.00 | 0.00 | 0.00 | 0.00 | 0.00 | 2.174 | 0.000 | 0.00 | 13.7 |
| 2.7 | 4.66 | 5.03 | 4.98 | -0.02 | 0.12 | -0.09 | 0.00 | 0.00 | 0.00 | 0.00 | 0.00 | 0.00 | 2.211 | 0.000 | 0.00 | 14.2 |
| 2.8 | 4.84 | 5.28 | 5.22 | -0.01 | 0.12 | -0.12 | 0.00 | 0.00 | 0.00 | 0.00 | 0.00 | 0.00 | 2.261 | 0.000 | 0.00 | 14.9 |
| 2.9 | 5.15 | 5.71 | 5.64 | 0.02 | 0.09 | -0.20 | 0.02 | 0.03 | 0.07 | 0.01 | -0.02 | -0.03 | 2.344 | 0.009 | 0.25 | 16.1 |
| 3.0 | 5.47 | 6.39 | 6.06 | 0.09 | 0.16 | -0.27 | 0.37 | 0.52 | 0.49 | 0.05 | -0.06 | -0.14 | 2.446 | 0.094 | 2.85 | 17.6 |
| 3.1 | 5.76 | 6.57 | 6.26 | 0.05 | 0.22 | -0.20 | 0.39 | 1.32 | 0.78 | 0.19 | -0.06 | -0.30 | 2.495 | 0.166 | 5.23 | 18.5 |
| 3.2 | 6.09 | 6.39 | 6.82 | -0.32 | 0.14 | -0.02 | 1.08 | 2.17 | 1.43 | 0.19 | -0.14 | -0.39 | 2.555 | 0.306 | 9.91 | 19.8 |
| 3.3 | 6.11 | 5.59 | 6.07 | -0.44 | 0.38 | 0.43 | 2.42 | 3.32 | 3.83 | -0.05 | -0.18 | -0.72 | 2.515 | 0.634 | 21.22 | 21.4 |
| 3.4 | 5.13 | 4.63 | 5.08 | 0.07 | 0.44 | 0.46 | 2.90 | 3.12 | 3.61 | -0.52 | 0.22 | -0.04 | 2.328 | 0.689 | 23.73 | 19.4 |
| 3.5 | 4.69 | 4.13 | 3.96 | -0.03 | 0.29 | 0.23 | 2.86 | 2.62 | 2.88 | 0.02 | -0.08 | 0.47 | 2.162 | 0.645 | 22.89 | 17.0 |
| 3.6 | 4.13 | 4.04 | 4.01 | -0.06 | 0.40 | -0.06 | 2.97 | 2.70 | 3.06 | -0.08 | 0.25 | 0.17 | 2.128 | 0.684 | 24.95 | 16.9 |
| 3.7 | 3.64 | 3.70 | 3.60 | -0.12 | 0.29 | 0.18 | 2.51 | 2.75 | 2.62 | -0.14 | 0.37 | 0.18 | 2.018 | 0.651 | 24.41 | 15.3 |
| 3.8 | 3.24 | 3.87 | 3.49 | 0.06 | 0.01 | -0.03 | 2.18 | 2.44 | 2.65 | -0.05 | 0.25 | 0.06 | 1.978 | 0.614 | 23.63 | 14.4 |
| 3.9 | 3.45 | 3.22 | 3.13 | -0.14 | 0.10 | -0.25 | 2.00 | 2.60 | 2.79 | -0.07 | 0.33 | -0.01 | 1.918 | 0.642 | 25.39 | 14.1 |
| 4.0 | 3.22 | 3.22 | 2.88 | -0.11 | -0.02 | 0.01 | 1.92 | 1.94 | 2.23 | -0.09 | 0.21 | -0.05 | 1.846 | 0.550 | 22.29 | 12.2 |
| 4.1 | 3.19 | 3.18 | 2.85 | -0.13 | -0.03 | -0.08 | 1.76 | 1.76 | 1.91 | -0.20 | 0.33 | 0.05 | 1.822 | 0.497 | 20.64 | 11.3 |
| 4.2 | 3.39 | 3.55 | 3.12 | -0.04 | -0.06 | 0.04 | 1.55 | 1.75 | 1.78 | -0.04 | 0.18 | -0.09 | 1.886 | 0.450 | 19.14 | 11.6 |
| 4.3 | 3.24 | 3.37 | 2.98 | -0.07 | 0.09 | -0.04 | 1.48 | 1.77 | 1.60 | -0.13 | 0.14 | 0.00 | 1.841 | 0.440 | 19.17 | 10.9 |
| 4.4 | 3.22 | 3.44 | 2.96 | -0.13 | 0.17 | -0.08 | 1.37 | 1.73 | 1.40 | -0.16 | 0.23 | 0.03 | 1.837 | 0.408 | 18.18 | 10.5 |
| 4.5 | 3.45 | 3.30 | 3.23 | 0.04 | 0.04 | 0.02 | 1.48 | 2.15 | 1.40 | -0.21 | 0.29 | -0.19 | 1.878 | 0.446 | 20.33 | 11.6 |
| 4.6 | 3.32 | 2.94 | 3.19 | -0.07 | 0.03 | 0.00 | 1.52 | 1.49 | 1.38 | -0.05 | 0.29 | 0.04 | 1.820 | 0.402 | 18.76 | 10.3 |
| 4.7 | 3.24 | 2.94 | 3.03 | 0.13 | -0.12 | -0.03 | 1.44 | 1.37 | 1.41 | -0.19 | 0.35 | -0.05 | 1.795 | 0.392 | 18.68 | 10.0 |
| 4.8 | 3.13 | 3.16 | 3.09 | 0.09 | -0.19 | -0.03 | 1.29 | 1.39 | 1.16 | -0.14 | 0.31 | -0.11 | 1.803 | 0.355 | 17.29 | 9.8 |
| 4.9 | 3.13 | 3.31 | 3.19 | 0.06 | -0.11 | 0.08 | 1.02 | 1.22 | 1.02 | 0.00 | 0.09 | -0.05 | 1.815 | 0.299 | 14.84 | 9.4 |
| 5.0 | 3.29 | 3.06 | 3.31 | 0.01 | -0.22 | 0.01 | 0.99 | 1.37 | 1.01 | -0.06 | 0.18 | -0.08 | 1.821 | 0.308 | 15.61 | 9.6 |
| 5.1 | 3.36 | 3.08 | 3.43 | 0.06 | -0.12 | 0.11 | 0.85 | 1.07 | 0.90 | -0.06 | -0.02 | 0.02 | 1.832 | 0.257 | 13.28 | 9.4 |
| 5.2 | 3.39 | 3.24 | 3.38 | 0.13 | -0.05 | 0.10 | 0.75 | 0.72 | 0.84 | -0.07 | 0.10 | -0.04 | 1.838 | 0.209 | 11.00 | 9.2 |
| 5.3 | 3.44 | 3.35 | 3.53 | 0.11 | -0.15 | 0.09 | 0.77 | 0.73 | 1.00 | -0.01 | 0.02 | 0.04 | 1.868 | 0.223 | 11.96 | 9.7 |
| 5.4 | 3.63 | 3.57 | 3.44 | 0.04 | -0.01 | 0.11 | 0.87 | 0.70 | 1.03 | 0.03 | 0.06 | 0.09 | 1.898 | 0.228 | 12.48 | 10.2 |
| 5.5 | 3.70 | 3.76 | 3.62 | 0.02 | 0.07 | 0.01 | 0.87 | 0.74 | 0.91 | 0.03 | 0.02 | 0.07 | 1.934 | 0.218 | 12.13 | 10.6 |
| 5.6 | 3.64 | 3.86 | 3.56 | -0.05 | -0.05 | 0.00 | 0.84 | 0.84 | 0.78 | -0.05 | 0.16 | 0.02 | 1.932 | 0.212 | 12.02 | 10.6 |
| 5.7 | 3.67 | 4.00 | 3.63 | 0.01 | -0.09 | 0.01 | 0.80 | 1.04 | 0.78 | -0.13 | 0.05 | 0.00 | 1.954 | 0.224 | 12.93 | 10.9 |
| 5.8 | 3.83 | 3.93 | 3.84 | 0.11 | -0.02 | 0.06 | 0.80 | 1.11 | 0.71 | -0.12 | 0.08 | 0.06 | 1.979 | 0.220 | 12.94 | 11.3 |
| 5.9 | 3.85 | 4.02 | 3.83 | 0.09 | -0.04 | 0.16 | 0.49 | 0.65 | 0.71 | 0.00 | 0.11 | 0.12 | 1.981 | 0.155 | 9.29 | 11.1 |
| 6.0 | 3.99 | 3.98 | 4.01 | 0.12 | -0.17 | -0.10 | 0.36 | 0.50 | 0.43 | 0.03 | 0.06 | 0.15 | 2.001 | 0.107 | 6.53 | 11.3 |
| 6.1 | 4.49 | 4.68 | 4.51 | 0.11 | -0.04 | -0.12 | 0.27 | 0.46 | 0.25 | 0.12 | -0.05 | -0.02 | 2.137 | 0.077 | 4.73 | 13.2 |
| 6.2 | 5.22 | 5.30 | 5.29 | 0.11 | 0.00 | -0.04 | 0.43 | 0.63 | 0.37 | 0.11 | 0.00 | -0.05 | 2.298 | 0.104 | 6.51 | 15.6 |
| 6.3 | 5.79 | 6.00 | 5.75 | 0.11 | 0.10 | -0.02 | 0.79 | 1.19 | 0.68 | 0.24 | 0.01 | -0.04 | 2.424 | 0.183 | 11.67 | 17.6 |
| 6.4 | 6.62 | 6.44 | 6.31 | 0.02 | 0.05 | -0.05 | 1.74 | 2.74 | 1.64 | 0.44 | 0.04 | -0.05 | 2.572 | 0.396 | 25.70 | 20.4 |
| 6.5 | 5.77 | 5.00 | 6.63 | -0.58 | -0.63 | 0.39 | 3.60 | 3.18 | 2.42 | 0.37 | 0.13 | -0.24 | 2.486 | 0.617 | 40.63 | 20.9 |
| 6.6 | 3.49 | 4.12 | 4.65 | -0.31 | 0.74 | -0.74 | 4.68 | 4.92 | 8.02 | -0.72 | -0.42 | 2.54 | 2.371 | 1.239 | 82.86 | 26.0 |
| 6.7 | 3.43 | 3.41 | 3.53 | -0.03 | 0.09 | -0.38 | 3.33 | 3.77 | 3.62 | -0.71 | 0.73 | -0.75 | 2.053 | 0.871 | 59.13 | 18.3 |
| 6.8 | 2.72 | 2.69 | 3.32 | 0.35 | -0.33 | -0.26 | 1.97 | 1.99 | 2.40 | -0.10 | 0.15 | -0.41 | 1.804 | 0.588 | 40.52 | 12.1 |
| 6.9 | 3.47 | 3.21 | 3.44 | 0.13 | -0.23 | 0.04 | 1.33 | 1.33 | 1.95 | 0.04 | -0.07 | -0.13 | 1.882 | 0.409 | 28.61 | 11.2 |
| 7.0 | 4.12 | 3.99 | 4.08 | 0.03 | -0.20 | 0.11 | 1.07 | 1.16 | 1.92 | 0.04 | -0.15 | -0.19 | 2.044 | 0.338 | 24.00 | 12.9 |
| 7.1 | 4.80 | 4.66 | 4.37 | 0.09 | -0.24 | 0.09 | 1.44 | 1.38 | 1.87 | -0.06 | -0.05 | 0.10 | 2.176 | 0.359 | 25.83 | 14.8 |
| 7.2 | 4.76 | 5.05 | 4.57 | 0.08 | -0.06 | -0.06 | 2.35 | 1.92 | 2.48 | 0.10 | -0.40 | -0.02 | 2.245 | 0.500 | 36.51 | 16.8 |
| 7.3 | 4.83 | 5.10 | 4.54 | 0.16 | 0.21 | 0.02 | 2.20 | 2.32 | 2.58 | 0.06 | -0.13 | 0.02 | 2.258 | 0.524 | 38.74 | 17.1 |
| 7.4 | 4.59 | 5.16 | 4.38 | -0.02 | 0.21 | -0.10 | 2.74 | 2.59 | 2.53 | 0.20 | 0.15 | 0.18 | 2.247 | 0.583 | 43.72 | 17.4 |
| 7.5 | 4.53 | 5.05 | 4.34 | -0.09 | -0.07 | -0.08 | 2.42 | 3.29 | 2.70 | 0.14 | 0.05 | -0.10 | 2.243 | 0.625 | 47.50 | 17.7 |
| 7.6 | 4.46 | 4.79 | 4.29 | -0.19 | 0.13 | -0.03 | 2.66 | 3.29 | 2.71 | 0.06 | -0.03 | -0.02 | 2.222 | 0.649 | 50.02 | 17.7 |
| 7.7 | 4.46 | 4.65 | 4.78 | -0.19 | 0.03 | -0.11 | 2.54 | 3.75 | 2.91 | -0.16 | 0.10 | 0.02 | 2.256 | 0.679 | 53.02 | 18.4 |
| 7.8 | 4.79 | 4.42 | 4.48 | 0.07 | 0.05 | -0.20 | 2.80 | 3.89 | 3.39 | -0.11 | 0.05 | -0.11 | 2.261 | 0.743 | 58.75 | 19.2 |
| 7.9 | 4.74 | 3.71 | 4.32 | -0.15 | 0.04 | -0.08 | 3.31 | 4.21 | 3.61 | -0.03 | 0.04 | 0.01 | 2.225 | 0.833 | 66.70 | 19.9 |
| 8.0 | 4.15 | 3.05 | 3.72 | 0.02 | 0.09 | 0.00 | 4.19 | 4.24 | 3.85 | -0.25 | 0.16 | -0.37 | 2.135 | 0.958 | 77.69 | 20.6 |
| 8.1 | 3.59 | 3.01 | 3.49 | 0.23 | -0.05 | 0.01 | 3.61 | 3.37 | 3.79 | -0.04 | 0.26 | -0.23 | 2.035 | 0.882 | 72.41 | 18.5 |
| 8.2 | 3.41 | 2.57 | 3.02 | 0.04 | -0.31 | 0.04 | 3.47 | 3.36 | 3.38 | 0.32 | 0.12 | -0.19 | 1.941 | 0.877 | 72.90 | 17.6 |
| 8.3 | 3.32 | 2.97 | 3.42 | -0.09 | 0.05 | 0.27 | 2.83 | 2.71 | 3.16 | 0.12 | -0.10 | -0.07 | 1.947 | 0.744 | 62.62 | 15.7 |
| 8.4 | 3.44 | 3.48 | 3.30 | -0.20 | -0.05 | 0.07 | 2.62 | 2.82 | 2.88 | -0.20 | 0.08 | -0.04 | 1.975 | 0.702 | 59.78 | 15.4 |
| 8.5 | 3.89 | 3.15 | 3.67 | 0.05 | -0.08 | 0.15 | 2.89 | 3.33 | 3.21 | -0.01 | 0.08 | 0.01 | 2.040 | 0.771 | 66.39 | 17.1 |
| 8.6 | 4.10 | 3.32 | 3.94 | 0.04 | -0.13 | 0.19 | 3.21 | 2.98 | 3.31 | -0.10 | 0.01 | 0.01 | 2.089 | 0.757 | 66.03 | 17.4 |
| 8.7 | 4.22 | 3.71 | 4.07 | 0.01 | -0.06 | -0.01 | 3.40 | 3.25 | 3.79 | -0.13 | -0.05 | 0.11 | 2.157 | 0.807 | 71.13 | 18.7 |
| 8.8 | 4.22 | 3.62 | 3.63 | 0.21 | 0.02 | 0.05 | 3.08 | 2.97 | 3.47 | 0.00 | -0.02 | -0.06 | 2.097 | 0.756 | 67.44 | 17.5 |
| 8.9 | 4.41 | 3.71 | 3.79 | -0.10 | -0.08 | 0.10 | 3.59 | 3.60 | 3.85 | 0.10 | 0.17 | 0.00 | 2.167 | 0.850 | 76.63 | 19.4 |
| 9.0 | 4.32 | 3.68 | 3.75 | 0.09 | -0.19 | 0.09 | 3.90 | 3.21 | 3.69 | 0.06 | 0.15 | 0.04 | 2.149 | 0.838 | 76.48 | 19.0 |
| 9.1 | 4.08 | 4.12 | 3.70 | -0.16 | -0.04 | 0.19 | 4.07 | 3.85 | 3.98 | 0.22 | -0.13 | -0.04 | 2.188 | 0.906 | 83.55 | 20.4 |
| 9.2 | 4.06 | 3.76 | 3.61 | -0.08 | 0.04 | 0.10 | 4.60 | 4.18 | 4.27 | -0.19 | -0.15 | 0.13 | 2.190 | 0.993 | 92.60 | 21.5 |
| 9.3 | 3.83 | 3.45 | 3.56 | -0.01 | 0.00 | -0.01 | 4.53 | 4.14 | 4.35 | 0.13 | -0.01 | -0.04 | 2.152 | 1.008 | 95.05 | 21.4 |
| 9.4 | 3.78 | 3.76 | 3.52 | -0.27 | 0.08 | 0.09 | 4.68 | 3.91 | 4.43 | -0.01 | 0.12 | 0.05 | 2.166 | 1.002 | 95.48 | 21.4 |
| 9.5 | 3.34 | 3.90 | 3.24 | -0.31 | -0.11 | 0.02 | 4.93 | 4.55 | 4.65 | 0.01 | 0.17 | -0.05 | 2.163 | 1.089 | 104.82 | 22.8 |
| 9.6 | 3.18 | 3.22 | 2.93 | -0.18 | -0.16 | 0.13 | 4.64 | 4.85 | 4.68 | -0.45 | -0.04 | 0.00 | 2.093 | 1.128 | 109.79 | 22.7 |
| 9.7 | 3.39 | 3.30 | 2.82 | 0.05 | -0.05 | 0.15 | 5.16 | 4.79 | 4.68 | -0.25 | 0.00 | 0.15 | 2.119 | 1.150 | 113.08 | 23.3 |
| 9.8 | 3.01 | 2.99 | 2.64 | 0.06 | -0.13 | 0.11 | 5.06 | 4.89 | 4.71 | -0.32 | -0.06 | 0.11 | 2.068 | 1.182 | 117.39 | 23.5 |
| 9.9 | 2.75 | 2.95 | 2.71 | 0.22 | 0.15 | -0.14 | 5.64 | 5.14 | 5.08 | -0.12 | -0.09 | 0.15 | 2.096 | 1.261 | 126.48 | 25.0 |
| 10.0 | 2.18 | 2.63 | 2.41 | 0.13 | 0.10 | -0.07 | 5.32 | 5.21 | 4.92 | 0.03 | 0.20 | -0.02 | 2.011 | 1.280 | 129.70 | 24.9 |
| 10.1 | 2.25 | 2.31 | 2.36 | 0.11 | -0.08 | -0.10 | 5.27 | 5.15 | 4.84 | -0.06 | 0.13 | -0.02 | 1.986 | 1.280 | 131.07 | 24.7 |
| 10.2 | 2.10 | 2.12 | 2.29 | 0.16 | -0.12 | 0.06 | 5.35 | 5.25 | 5.07 | 0.02 | 0.08 | -0.03 | 1.978 | 1.320 | 136.46 | 25.5 |
| 10.3 | 1.78 | 2.00 | 1.91 | 0.05 | -0.08 | 0.09 | 5.29 | 4.96 | 5.31 | 0.08 | 0.10 | 0.05 | 1.926 | 1.346 | 140.56 | 25.7 |
| 10.4 | 1.53 | 1.82 | 1.57 | 0.05 | -0.13 | 0.03 | 5.25 | 5.43 | 5.13 | 0.07 | 0.07 | 0.06 | 1.892 | 1.393 | 146.82 | 26.6 |
| 10.5 | 1.28 | 1.33 | 1.43 | 0.04 | -0.16 | 0.07 | 5.36 | 5.45 | 5.19 | -0.01 | -0.02 | 0.20 | 1.850 | 1.441 | 153.39 | 27.4 |
| 10.6 | 1.09 | 1.32 | 1.34 | 0.03 | -0.14 | -0.09 | 4.93 | 5.20 | 4.97 | 0.09 | 0.00 | 0.16 | 1.794 | 1.403 | 150.78 | 26.6 |
| 10.7 | 0.97 | 0.90 | 1.06 | 0.01 | 0.01 | -0.15 | 4.88 | 5.19 | 5.02 | 0.00 | -0.03 | 0.04 | 1.746 | 1.440 | 156.15 | 27.4 |
| 10.8 | 1.02 | 0.89 | 0.97 | -0.10 | -0.02 | -0.10 | 5.02 | 5.31 | 5.09 | 0.01 | 0.09 | 0.03 | 1.759 | 1.462 | 160.01 | 27.8 |
| 10.9 | 0.91 | 0.62 | 0.78 | -0.03 | -0.17 | -0.05 | 5.02 | 5.07 | 5.07 | -0.04 | 0.06 | 0.06 | 1.715 | 1.473 | 162.74 | 28.1 |
| 11.0 | 0.73 | 0.41 | 0.52 | -0.04 | -0.06 | -0.08 | 4.81 | 4.94 | 4.95 | -0.13 | -0.15 | -0.08 | 1.656 | 1.479 | 164.91 | 28.3 |
| 11.1 | 0.74 | 0.35 | 0.36 | -0.04 | -0.08 | -0.07 | 4.97 | 4.82 | 4.89 | -0.13 | 0.02 | 0.01 | 1.643 | 1.488 | 167.43 | 28.6 |
| 11.2 | 0.38 | 0.30 | 0.42 | 0.13 | 0.04 | -0.09 | 5.06 | 4.79 | 4.72 | -0.20 | -0.08 | -0.08 | 1.619 | 1.501 | 170.37 | 28.9 |
| 11.3 | 0.09 | 0.01 | 0.09 | 0.26 | 0.00 | -0.01 | 4.94 | 4.85 | 4.86 | -0.04 | 0.02 | -0.19 | 1.573 | 1.553 | 177.88 | 30.4 |
| 11.4 | -0.09 | -0.28 | -0.16 | 0.11 | -0.01 | 0.13 | 4.61 | 4.52 | 4.61 | 0.04 | -0.07 | -0.04 | 1.485 | 1.543 | 178.26 | 30.6 |
| 11.5 | -0.26 | -0.46 | -0.33 | 0.03 | 0.04 | 0.09 | 4.64 | 4.40 | 4.49 | -0.02 | 0.07 | 0.03 | 1.444 | 1.561 | 181.95 | 31.3 |
| 11.6 | -0.37 | -0.42 | -0.47 | 0.07 | 0.01 | 0.02 | 4.43 | 4.12 | 4.26 | 0.00 | 0.07 | 0.09 | 1.392 | 1.534 | 180.39 | 31.1 |
| 11.7 | -0.39 | -0.35 | -0.44 | 0.06 | -0.09 | 0.01 | 4.40 | 4.24 | 4.08 | -0.04 | 0.00 | 0.02 | 1.390 | 1.525 | 180.84 | 30.8 |
| 11.8 | -0.58 | -0.49 | -0.44 | 0.07 | 0.04 | -0.09 | 4.16 | 4.03 | 4.10 | 0.06 | 0.06 | 0.06 | 1.346 | 1.521 | 181.93 | 31.1 |
| 11.9 | -0.62 | -0.59 | -0.77 | -0.03 | -0.01 | -0.06 | 4.11 | 3.92 | 3.92 | -0.05 | 0.01 | -0.09 | 1.300 | 1.532 | 184.76 | 31.9 |
| 12.0 | -0.95 | -0.68 | -0.64 | 0.10 | -0.07 | 0.00 | 3.89 | 3.66 | 3.52 | -0.01 | 0.11 | -0.05 | 1.227 | 1.503 | 182.85 | 32.0 |
| 12.1 | -0.87 | -0.66 | -0.60 | 0.04 | -0.04 | 0.05 | 3.50 | 3.56 | 3.54 | -0.06 | -0.04 | -0.05 | 1.203 | 1.469 | 180.17 | 31.4 |
| 12.2 | -0.67 | -0.55 | -0.64 | 0.16 | -0.01 | 0.11 | 3.43 | 3.47 | 3.43 | -0.09 | 0.05 | 0.03 | 1.199 | 1.435 | 177.48 | 30.4 |
| 12.3 | -0.85 | -0.76 | -0.75 | 0.15 | -0.06 | 0.00 | 3.43 | 3.67 | 3.40 | 0.15 | 0.04 | 0.04 | 1.183 | 1.479 | 184.37 | 32.0 |
| 12.4 | -0.76 | -0.90 | -0.72 | 0.03 | 0.01 | 0.08 | 3.26 | 3.34 | 3.35 | 0.07 | 0.04 | -0.04 | 1.143 | 1.450 | 182.20 | 31.7 |
| 12.5 | -0.76 | -0.82 | -0.68 | 0.02 | -0.04 | 0.10 | 3.20 | 3.28 | 3.13 | 0.04 | 0.11 | 0.12 | 1.126 | 1.422 | 180.19 | 31.2 |
| 12.6 | -0.83 | -0.92 | -0.70 | 0.07 | -0.09 | -0.05 | 3.14 | 3.09 | 3.13 | 0.03 | 0.09 | 0.14 | 1.097 | 1.421 | 181.52 | 31.6 |
| 12.7 | -0.89 | -0.92 | -0.76 | 0.01 | -0.18 | -0.13 | 3.06 | 2.99 | 3.07 | 0.05 | 0.03 | 0.03 | 1.072 | 1.417 | 182.38 | 32.0 |
| 12.8 | -0.96 | -0.88 | -0.88 | 0.01 | -0.12 | -0.01 | 2.92 | 2.92 | 2.90 | -0.02 | 0.01 | -0.05 | 1.037 | 1.407 | 182.50 | 32.3 |
| 13.0 | -0.84 | -0.99 | -0.96 | 0.02 | -0.07 | 0.01 | 2.74 | 2.73 | 2.74 | 0.01 | -0.07 | -0.04 | 0.990 | 1.381 | 181.96 | 32.5 |
| 13.5 | -0.98 | -1.01 | -0.96 | -0.04 | -0.07 | -0.04 | 2.19 | 2.04 | 2.24 | 0.02 | 0.01 | 0.07 | 0.834 | 1.295 | 177.23 | 33.9 |
| 14.0 | -0.77 | -0.84 | -0.89 | 0.03 | -0.03 | 0.02 | 1.80 | 1.86 | 1.87 | 0.04 | -0.07 | 0.03 | 0.771 | 1.194 | 169.39 | 32.4 |
| 14.5 | -0.71 | -0.81 | -0.82 | 0.00 | -0.02 | -0.05 | 1.63 | 1.47 | 1.58 | 0.00 | -0.07 | -0.03 | 0.694 | 1.124 | 165.17 | 32.9 |
| 15.0 | -0.67 | -0.65 | -0.67 | -0.01 | 0.02 | -0.03 | 1.39 | 1.29 | 1.32 | -0.02 | -0.06 | -0.06 | 0.642 | 1.038 | 157.87 | 32.0 |
| 15.5 | -0.51 | -0.49 | -0.50 | -0.02 | 0.00 | 0.00 | 1.20 | 1.17 | 1.12 | -0.01 | -0.02 | -0.02 | 0.621 | 0.939 | 147.44 | 29.2 |
| 16.0 | -0.40 | -0.36 | -0.42 | 0.01 | 0.03 | 0.00 | 1.06 | 1.04 | 1.05 | -0.01 | -0.04 | -0.05 | 0.604 | 0.870 | 141.06 | 27.5 |
| 16.5 | -0.25 | -0.22 | -0.27 | 0.01 | 0.02 | 0.00 | 1.06 | 0.97 | 0.96 | -0.03 | -0.01 | -0.01 | 0.625 | 0.798 | 133.41 | 23.7 |
| 17.0 | -0.23 | -0.21 | -0.21 | 0.03 | -0.03 | 0.02 | 0.94 | 0.92 | 0.90 | 0.01 | 0.01 | 0.00 | 0.603 | 0.762 | 131.22 | 23.4 |
| 17.5 | -0.24 | -0.20 | -0.20 | 0.02 | -0.01 | 0.03 | 0.80 | 0.79 | 0.79 | 0.03 | -0.01 | -0.03 | 0.551 | 0.719 | 127.47 | 24.6 |
| 18.0 | -0.13 | -0.14 | -0.13 | 0.01 | 0.00 | 0.01 | 0.72 | 0.70 | 0.71 | 0.00 | 0.00 | 0.01 | 0.544 | 0.655 | 119.57 | 22.7 |
| 18.5 | -0.08 | -0.08 | -0.06 | 0.02 | 0.01 | 0.02 | 0.66 | 0.66 | 0.67 | -0.02 | -0.01 | 0.00 | 0.544 | 0.608 | 114.00 | 21.0 |
| 19.0 | 0.02 | 0.03 | -0.03 | 0.03 | 0.00 | 0.01 | 0.62 | 0.62 | 0.57 | 0.00 | -0.02 | 0.02 | 0.552 | 0.546 | 105.20 | 18.6 |
| 19.5 | 0.02 | 0.03 | 0.03 | 0.03 | 0.00 | 0.00 | 0.58 | 0.60 | 0.55 | 0.03 | -0.02 | 0.01 | 0.548 | 0.524 | 103.47 | 18.0 |
| 20.0 | 0.10 | 0.05 | 0.08 | -0.01 | 0.00 | -0.01 | 0.53 | 0.52 | 0.52 | 0.02 | -0.01 | 0.01 | 0.551 | 0.477 | 96.71 | 16.3 |
| 20.5 | 0.08 | 0.12 | 0.09 | 0.02 | 0.01 | -0.01 | 0.52 | 0.52 | 0.48 | 0.03 | -0.01 | 0.01 | 0.554 | 0.458 | 95.20 | 15.6 |
| 21.0 | 0.10 | 0.11 | 0.14 | 0.00 | -0.01 | 0.01 | 0.47 | 0.49 | 0.46 | 0.01 | -0.01 | -0.01 | 0.550 | 0.428 | 91.16 | 14.9 |
| 21.5 | 0.14 | 0.15 | 0.16 | -0.01 | 0.02 | 0.00 | 0.41 | 0.42 | 0.42 | 0.01 | -0.01 | 0.00 | 0.546 | 0.382 | 83.16 | 13.9 |
| 22.0 | 0.16 | 0.17 | 0.17 | -0.01 | 0.01 | -0.01 | 0.38 | 0.38 | 0.39 | 0.01 | -0.01 | 0.01 | 0.540 | 0.354 | 78.95 | 13.5 |
| 22.5 | 0.21 | 0.19 | 0.19 | -0.01 | 0.01 | -0.01 | 0.36 | 0.35 | 0.32 | 0.01 | -0.01 | -0.01 | 0.545 | 0.316 | 72.08 | 12.4 |
| 23.0 | 0.23 | 0.23 | 0.24 | -0.01 | 0.01 | 0.00 | 0.29 | 0.30 | 0.30 | 0.00 | 0.00 | -0.01 | 0.555 | 0.270 | 63.02 | 10.9 |
| 23.5 | 0.25 | 0.25 | 0.27 | 0.00 | 0.00 | 0.00 | 0.28 | 0.28 | 0.28 | 0.00 | 0.00 | 0.01 | 0.565 | 0.248 | 59.01 | 10.0 |
| 24.0 | 0.29 | 0.30 | 0.32 | 0.00 | 0.01 | -0.01 | 0.23 | 0.24 | 0.24 | 0.00 | 0.00 | 0.00 | 0.586 | 0.205 | 49.96 | 8.4 |
| 24.5 | 0.33 | 0.34 | 0.33 | 0.00 | 0.00 | 0.00 | 0.23 | 0.22 | 0.23 | 0.00 | 0.01 | 0.01 | 0.606 | 0.189 | 46.87 | 7.3 |
| 25.0 | 0.36 | 0.37 | 0.36 | 0.00 | 0.00 | 0.00 | 0.20 | 0.21 | 0.21 | 0.01 | 0.00 | 0.00 | 0.623 | 0.165 | 41.89 | 6.4 |

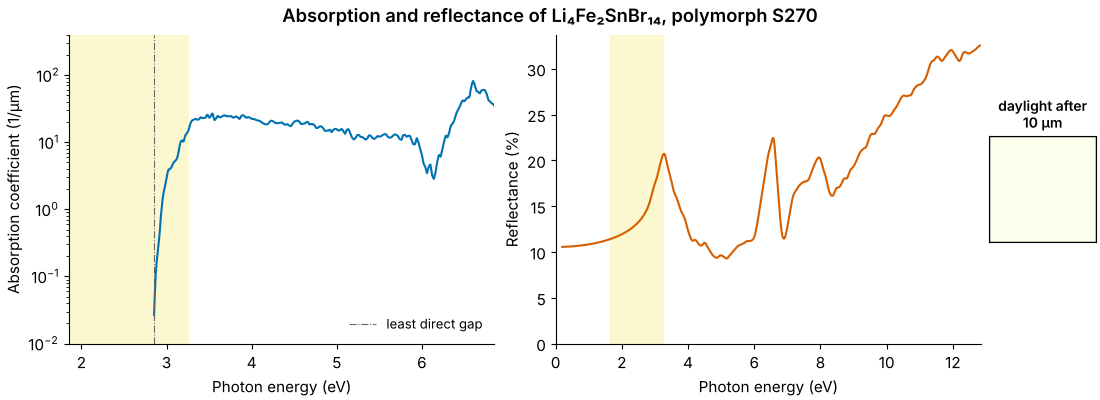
The absorption coefficient of the mean permittivity (left), and the reflectance face on as a mean over polarisations, smoothed by 0.05 eV (middle), moved up by 0.76 eV to HSE06's gap. Yellow marks the visible range. The square is the colour of daylight after 10 µm of the crystal, with no loss to reflection.

Daylight that has passed 10 µm of the crystal has the CIELAB coordinates L* 100, a* -5, b* 10, which is pale yellow-green. With no shift it has L* 57, a* 80, b* 98, which is orange. Daylight and the eye are the CIE's standards, D65 and the observer of 1931.

These are the most prominent peaks of the mean ε₂ between bands below 13 eV, after smoothing by 0.1 eV. The shares are those of the transitions within 0.25 eV of each, by the shells on which they start and end.

| Energy (eV) | ε₂ | Largest shares |
| --- | --- | --- |
| 3.44 | 2.96 | Br p → Fe d 66% and Br p → Br p 21% |
| 6.60 | 3.63 | Br p → Fe d 30%, Br p → Br p 29% and Br p → Sn s 10% |
| 7.98 | 3.79 | Br p → Sn p 38%, Br p → Br p 24% and Br p → Br s 11% |
| 10.40 | 5.26 | Br p → Br d 32%, Br p → Br p 25% and Br p → Br s 8% |

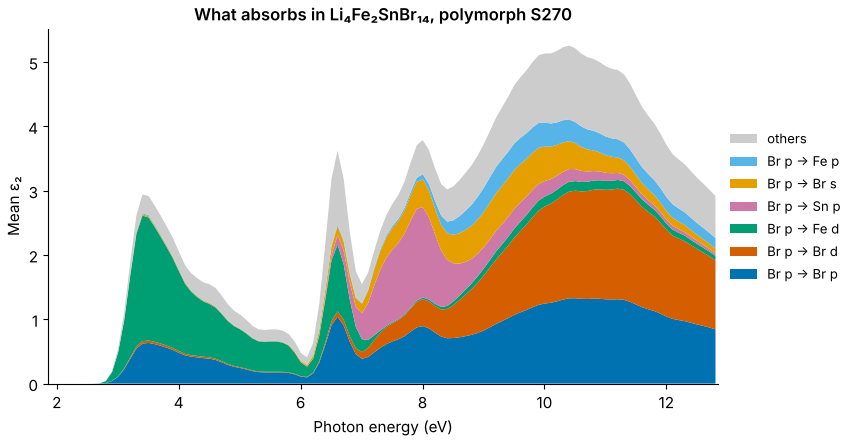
The mean ε₂, moved up by 0.76 eV to HSE06's gap, smoothed by 0.1 eV and split by the shells on which its transitions start and end. The shares are those at the coarser mesh's points, by the states' weights in the atoms' spheres.

#### Energy loss and films

A fast electron loses energy in proportion to −Im(1/ε), which peaks at a plasmon, where ε₁ passes through zero. A peak at which ε₁ stays far from zero comes from transitions between bands, and the main plasmon can lie above the range shown. Local fields, which are left out, move such peaks, and transitions above 30 eV count here only by their static part.

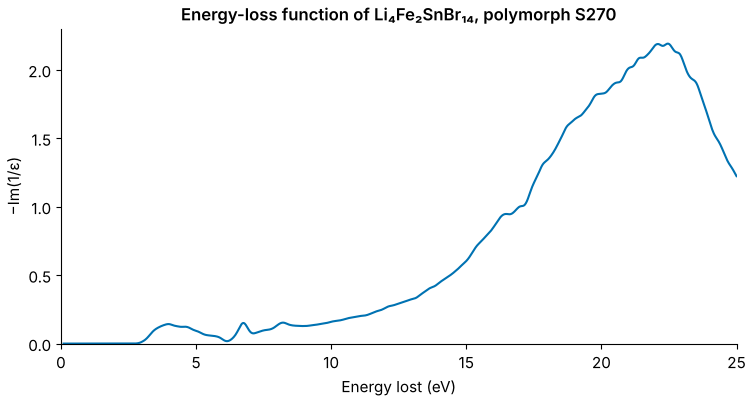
The loss function of the mean permittivity, as fast electrons would see it at small angles, moved up by 0.76 eV to HSE06's gap, smoothed by 0.1 eV.

| Peak (eV) | −Im(1/ε) | ε₁ there | ε₂ there |
| --- | --- | --- | --- |
| 22.46 | 2.19 | 0.19 | 0.34 |

A free-standing film of thickness d passes the share |(1 − r²) e^(iδ) / (1 − r² e^(2iδ))|² of the light, with r = (√ε − 1)/(√ε + 1) and δ = 2π √ε d/λ. The table gives it in %, for the mean permittivity.

| Wavelength (nm) | 50 nm | 200 nm | 1000 nm |
| --- | --- | --- | --- |
| 193 | 13.4 | 0.2 | 0.0 |
| 248 | 39.8 | 3.7 | 0.0 |
| 355 | 21.6 | 0.6 | 0.0 |
| 405 | 44.3 | 24.6 | 0.9 |
| 486 | 58.9 | 77.0 | 91.7 |
| 589 | 66.6 | 63.5 | 99.5 |
| 656 | 70.7 | 77.3 | 79.3 |
| 1064 | 85.5 | 78.1 | 77.1 |
| 1550 | 92.5 | 65.0 | 65.5 |
| 2500 | 96.9 | 73.0 | 66.5 |

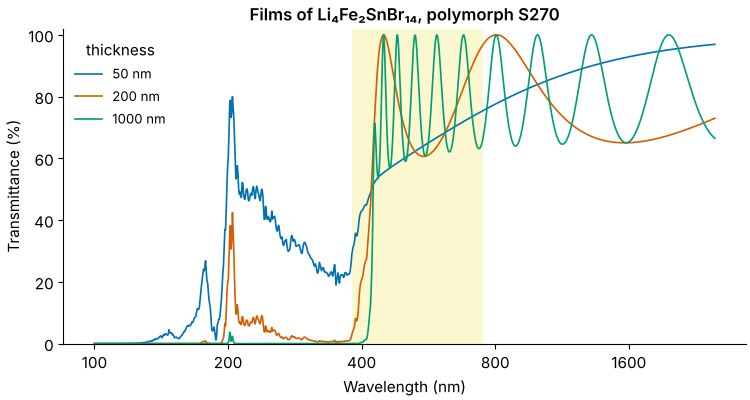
The transmittance of free-standing films of fine grains, with their interference fringes, moved up by 0.76 eV to HSE06's gap. Yellow marks the visible range.

#### Refractive index

Under the gap the principal indices are the roots of the tensor's eigenvalues, and the birefringence is the greatest less the least. The lattice's part, which lowers the index in the infrared, is left out.

| Wavelength (nm) | Least | Middle | Greatest | Mean | Birefringence |
| --- | --- | --- | --- | --- | --- |
| 486 | 2.104 | 2.169 | 2.202 | 2.159 | 0.098 |
| 589 | 2.025 | 2.080 | 2.103 | 2.069 | 0.078 |
| 656 | 2.002 | 2.053 | 2.074 | 2.043 | 0.072 |
| 1064 | 1.953 | 1.997 | 2.015 | 1.988 | 0.062 |
| 1550 | 1.940 | 1.983 | 1.999 | 1.974 | 0.060 |
| 2500 | 1.933 | 1.975 | 1.991 | 1.966 | 0.058 |
| 5000 | 1.930 | 1.971 | 1.987 | 1.963 | 0.058 |

The Abbe number is (n₅₈₉ − 1)/(n₄₈₆ − n₆₅₆) = 1.0693/0.11595 = 9. Infrared phonons and excitons, which are missing, would both lower it.

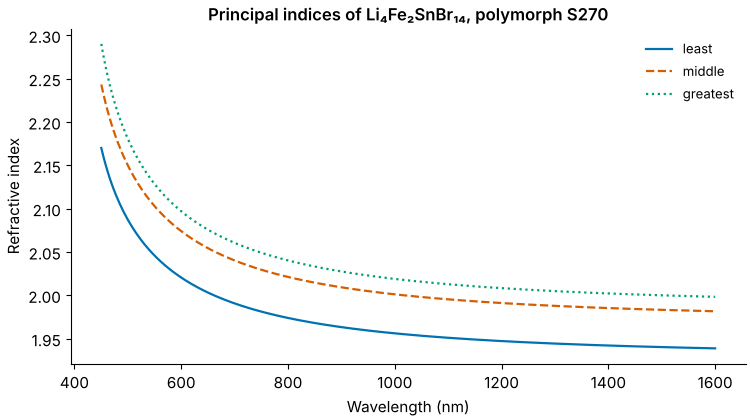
The three principal refractive indices where the crystal doesn't absorb by direct transitions, moved up by 0.76 eV to HSE06's gap. The lattice's part is left out.

Up to 2.14 eV the mean permittivity fits Sellmeier's form n² = 2.7358 + 1.1135 λ²/(λ² − 0.09715), with λ in µm, and misses by 3.4e-04 as a root mean square. From it come the group index, n − λ dn/dλ, and the dispersion of the group velocity, λ³/(2πc²) d²n/dλ². The lattice's part, which turns the dispersion negative in the infrared, is left out.

| Wavelength (nm) | Index | Group index | Dispersion (fs²/mm) |
| --- | --- | --- | --- |
| 589 | 2.069 | 2.360 | 1339 |
| 656 | 2.043 | 2.248 | 969 |
| 1064 | 1.988 | 2.046 | 363 |
| 1550 | 1.974 | 1.999 | 215 |
| 2500 | 1.966 | 1.976 | 123 |

#### As a solar absorber

A film of thickness d with a mirror behind it absorbs the share 1 − exp(−2αd) of each energy in the standard spectrum AM1.5G (ASTM G173, 1000 W/m²), which gives its short-circuit current J. Its dark current is taken as the emission of a perfect absorber with its gap of 2.7338 eV, without spin–orbit coupling, at 300 K: J₀ = 2πq (kT)³ (x² + 2x + 2) exp(−x)/(h³c²) = 3.70e-40 mA/cm², with q the electron's charge and x the gap over kT. So a weak edge lowers the current, and isn't allowed to raise the open-circuit voltage, V = kT ln(J/J₀ + 1)/q. The efficiency is the greatest power on the diode's curve, J × V × the fill factor, over the sunlight's. All the sunlight above the gap would give 3.7 mA/cm² and 8.2%, which is Shockley and Queisser's limit. Defects, reflection and transport are left out.

| Thickness (nm) | J (mA/cm²) | Share of the light above the gap (%) | V (V) | Fill factor | Efficiency (%) |
| --- | --- | --- | --- | --- | --- |
| 50 | 1.33 | 36 | 2.355 | 0.940 | 2.9 |
| 100 | 1.69 | 46 | 2.361 | 0.940 | 3.7 |
| 200 | 1.98 | 54 | 2.365 | 0.940 | 4.4 |
| 500 | 2.26 | 61 | 2.368 | 0.940 | 5.0 |
| 1000 | 2.40 | 65 | 2.370 | 0.940 | 5.3 |
| 2000 | 2.50 | 68 | 2.371 | 0.940 | 5.6 |
| 5000 | 2.61 | 71 | 2.372 | 0.940 | 5.8 |

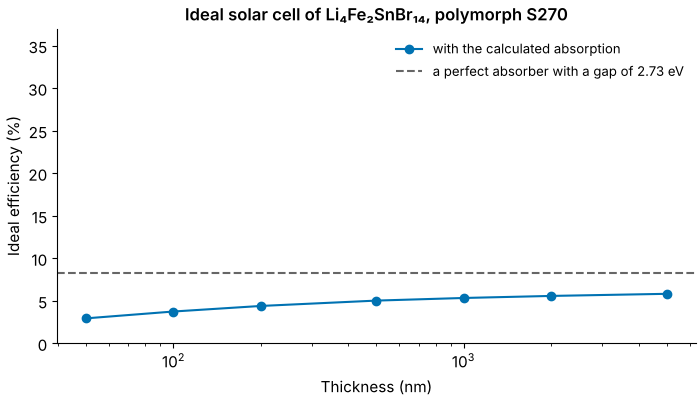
An ideal solar cell's efficiency against the film's thickness, with two passes of the light and a perfect absorber's dark current.

#### Error bars

Each value was found again from the coarser mesh's spectrum, and with the gap raised by its own error bar. Its error bar is the root of the sum of the two changes' squares. That covers the sampling of the Brillouin zone alone, and not along a₃, where both meshes have the same count. The last column has each value with r²SCAN+rVV10+U's own gap, and so shows how much it hangs on the functional. Neither covers excitons, local fields or the lattice's motion.

|  | Finer mesh | Coarser mesh | Gap raised by its error bar | ± | With no shift |
| --- | --- | --- | --- | --- | --- |
| Mean electronic permittivity after the shift | 3.849 | 3.861 | 3.788 | 0.062 | 4.199 |
| Least principal permittivity | 3.720 | 3.724 | 3.663 | 0.057 | 4.041 |
| Greatest principal permittivity | 3.945 | 3.961 | 3.880 | 0.067 | 4.318 |
| Mean index at 589 nm | 2.0693 | 2.0737 | 2.0406 | 0.0291 | – |
| Birefringence at 589 nm without local fields | 0.0776 | 0.0818 | 0.0728 | 0.0063 | – |
| Abbe number | 9.2 | 9.1 | 11.1 | 1.9 | – |
| Energy at which absorption first reaches 1 per µm (eV) | 2.941 | 2.958 | 3.097 | 0.157 | 2.195 |
| Absorption 0.5 eV above the least direct gap (1/µm) | 21.90 | 21.56 | 23.00 | 1.15 | 16.72 |
| Absorption 1 eV above the least direct gap (1/µm) | 22.39 | 26.43 | 23.57 | 4.21 | 17.19 |
| Ideal solar efficiency of a 500 nm film (%) | 5.03 | 4.97 | 3.40 | 1.64 | 16.65 |
| Ideal solar efficiency of a 2 µm film (%) | 5.58 | 5.61 | 3.84 | 1.74 | 17.99 |
| Solar limit of a perfect absorber with the same gap (%) | 8.23 | 8.23 | 5.93 | 2.30 | 23.32 |
| Reflectance at 589 nm (%) | 12.14 | 12.20 | 11.71 | 0.43 | 16.12 |

The error bar of HSE06's gaps is the 0.1582 eV between its two meshes, and covers the mesh alone.

#### Limits

The least gap is 0.12 eV under the least direct one, and absorption between the two, which needs a phonon, a turned spin or both, is left out.

HSE06's own direct gap is as low as 2.79 eV at its few points, so the single shift's 2.85 eV is too high.

The shift rests on HSE06. Another hybrid can give another gap, which the error bars don't cover.

Local fields differ between the axes, so they can change the birefringence by far more than its error bar here. A self-consistent response to a field includes them, and this spectrum doesn't.

Transitions within an open shell (d–d or f–f), which are weak but can set a crystal's colour, aren't described by independent electrons. Nor are the multiplets and the pull of a hole left in such a shell, so an edge that starts on one is rough.



Further known sources of error: the limited number of empty bands.
